# Simulated properties of Eu3Nb4CrO16, polymorph S5

The nominal charges in Eu3Nb4CrO16 are Eu +3, Nb +5, Cr +3 and O -2. A structure search gave the polymorphs and their orderings their names. “The learned potential” is the interatomic potential of that search. Our DFT code, like VASP, is a plane-wave DFT code. These logs supplement a report on the compound, whose other calculations supply the inputs that aren't derived here.

S5, an ordered state, as partly relaxed in r²SCAN+rVV10 with no U, in fractional coordinates:
Cc; a 40.469, b 5.505, c 5.301, α 90.0, β 94.1, γ 90.0
Eu 4a 0.716 0.750 0.719
Eu 4a 0.844 0.253 0.379
Eu 4a 0.589 0.249 0.244
Nb 4a 0.780 0.706 0.298
Nb 4a 0.652 0.795 0.231
Nb 4a 0.525 0.685 0.131
Nb 4a 0.908 0.819 0.336
Cr 4a 0.969 0.357 0.624
O 4a 0.621 0.580 0.084
O 4a 0.683 0.420 0.880
O 4a 0.810 0.559 0.565
O 4a 0.751 0.442 0.530
O 4a 0.682 0.059 0.494
O 4a 0.622 0.942 0.467
O 4a 0.749 0.080 0.915
O 4a 0.811 0.919 0.184
O 4a 0.878 0.588 0.229
O 4a 0.935 0.884 0.042
O 4a 0.554 0.562 0.427
O 4a 0.500 0.363 0.294
O 4a 0.944 0.606 0.428
O 4a 0.880 0.939 0.606
O 4a 0.993 0.630 0.807
O 4a 0.555 0.915 0.060
Eu has 8 O at 2.32–2.52 Å; Nb has 5 or 6 O at 1.82–2.30 Å (uncounted ones from 2.31); Cr has 6 O at 1.93–2.01 Å.
By those neighbours, the Eu polyhedra share edges with one another and form sheets; the Nb polyhedra share corners and edges with one another and form chains; the Cr polyhedra share edges with one another and form chains. All the bonds between cations and anions together form a three-dimensional network.

A calculation below may use another cell or other axes, or relax the structure again.

## Magnetism of Eu3Nb4CrO16, polymorph S5

These runs look for the magnetic ground state. They fix a Hubbard U, try several fillings of the open shells, and go on to compare spin orders where there are any to compare.

Starting structure, polymorph S5, from a relaxation in r²SCAN+rVV10 that didn't meet its tolerances
atoms  volume (Å³ an atom)
48     12.270

Our DFT code, linear response in r²SCAN+U, polymorph S5, in a first state, with U in = Cr 4.0 eV, Eu 4.0 eV, cell repeated 2×1×1
Crystal: 96 atoms, lattice volume = 1177.911 Å³
Cr (atom 32 and its equivalents): n₀ = 4.1702, χ₀ = -0.2031 eV⁻¹, χ = -0.1176 eV⁻¹, U = 3.578 eV
Cr (atom 33 and its equivalents): n₀ = 4.1702, χ₀ = -0.2031 eV⁻¹, χ = -0.1176 eV⁻¹, U = 3.578 eV
Eu (atom 42 and its equivalents): n₀ = 6.0914, χ₀ = -0.0490 eV⁻¹, χ = -0.0434 eV⁻¹, U = 2.651 eV
Eu (atom 43 and its equivalents): n₀ = 6.0913, χ₀ = -0.0543 eV⁻¹, χ = -0.0469 eV⁻¹, U = 2.912 eV
Eu (atom 44 and its equivalents): n₀ = 6.0914, χ₀ = -0.0490 eV⁻¹, χ = -0.0434 eV⁻¹, U = 2.650 eV
Eu (atom 45 and its equivalents): n₀ = 6.0913, χ₀ = -0.0543 eV⁻¹, χ = -0.0469 eV⁻¹, U = 2.913 eV
Eu (atom 46 and its equivalents): n₀ = 6.0912, χ₀ = -0.0510 eV⁻¹, χ = -0.0447 eV⁻¹, U = 2.758 eV
Eu (atom 47 and its equivalents): n₀ = 6.0912, χ₀ = -0.0510 eV⁻¹, χ = -0.0447 eV⁻¹, U = 2.758 eV

Our DFT code, linear response in r²SCAN+U, polymorph S5, in the lowest state of an earlier search, with U in = Cr 3.58 eV, Eu 2.77 eV, cell repeated 2×1×1
Crystal: 96 atoms, lattice volume = 1177.911 Å³
Cr (atom 32 and its equivalents): n₀ = 4.1822, χ₀ = -0.2108 eV⁻¹, χ = -0.1190 eV⁻¹, U = 3.658 eV
Cr (atom 33 and its equivalents): n₀ = 4.1822, χ₀ = -0.2108 eV⁻¹, χ = -0.1190 eV⁻¹, U = 3.658 eV
Eu (atom 42 and its equivalents): n₀ = 6.1158, χ₀ = -0.0764 eV⁻¹, χ = -0.0592 eV⁻¹, U = 3.811 eV
Eu (atom 43 and its equivalents): n₀ = 6.1194, χ₀ = -0.0882 eV⁻¹, χ = -0.0654 eV⁻¹, U = 3.938 eV
Eu (atom 44 and its equivalents): n₀ = 6.1158, χ₀ = -0.0762 eV⁻¹, χ = -0.0591 eV⁻¹, U = 3.806 eV
Eu (atom 45 and its equivalents): n₀ = 6.1194, χ₀ = -0.0882 eV⁻¹, χ = -0.0654 eV⁻¹, U = 3.938 eV
Eu (atom 46 and its equivalents): n₀ = 6.1168, χ₀ = -0.0727 eV⁻¹, χ = -0.0581 eV⁻¹, U = 3.449 eV
Eu (atom 47 and its equivalents): n₀ = 6.1168, χ₀ = -0.0727 eV⁻¹, χ = -0.0581 eV⁻¹, U = 3.449 eV

Our DFT code, linear response in r²SCAN+U, polymorph S5, in the lowest state of an earlier search, with U in = Cr 3.66 eV, Eu 3.73 eV, cell repeated 2×1×1
Crystal: 96 atoms, lattice volume = 1177.911 Å³
Cr (atom 32 and its equivalents): n₀ = 4.1801, χ₀ = -0.2063 eV⁻¹, χ = -0.1185 eV⁻¹, U = 3.591 eV
Cr (atom 33 and its equivalents): n₀ = 4.1801, χ₀ = -0.2063 eV⁻¹, χ = -0.1185 eV⁻¹, U = 3.591 eV
Eu (atom 42 and its equivalents): n₀ = 6.0963, χ₀ = -0.0524 eV⁻¹, χ = -0.0457 eV⁻¹, U = 2.783 eV
Eu (atom 43 and its equivalents): n₀ = 6.0969, χ₀ = -0.0599 eV⁻¹, χ = -0.0504 eV⁻¹, U = 3.140 eV
Eu (atom 44 and its equivalents): n₀ = 6.0963, χ₀ = -0.0524 eV⁻¹, χ = -0.0457 eV⁻¹, U = 2.781 eV
Eu (atom 45 and its equivalents): n₀ = 6.0969, χ₀ = -0.0599 eV⁻¹, χ = -0.0504 eV⁻¹, U = 3.140 eV
Eu (atom 46 and its equivalents): n₀ = 6.0963, χ₀ = -0.0552 eV⁻¹, χ = -0.0475 eV⁻¹, U = 2.921 eV
Eu (atom 47 and its equivalents): n₀ = 6.0963, χ₀ = -0.0552 eV⁻¹, χ = -0.0475 eV⁻¹, U = 2.921 eV

Our DFT code, linear response in r²SCAN+U, polymorph S5, in the lowest state of the search below, with U in = Cr 3.59 eV, Eu 2.95 eV, cell repeated 2×1×1
Crystal: 96 atoms, lattice volume = 1177.911 Å³
Cr (atom 32 and its equivalents): n₀ = 4.1820, χ₀ = -0.2099 eV⁻¹, χ = -0.1189 eV⁻¹, U = 3.643 eV
Cr (atom 33 and its equivalents): n₀ = 4.1820, χ₀ = -0.2099 eV⁻¹, χ = -0.1189 eV⁻¹, U = 3.643 eV
Eu (atom 42 and its equivalents): n₀ = 6.1118, χ₀ = -0.0647 eV⁻¹, χ = -0.0535 eV⁻¹, U = 3.231 eV
Eu (atom 43 and its equivalents): n₀ = 6.1148, χ₀ = -0.0810 eV⁻¹, χ = -0.0621 eV⁻¹, U = 3.758 eV
Eu (atom 44 and its equivalents): n₀ = 6.1118, χ₀ = -0.0646 eV⁻¹, χ = -0.0534 eV⁻¹, U = 3.224 eV
Eu (atom 45 and its equivalents): n₀ = 6.1148, χ₀ = -0.0810 eV⁻¹, χ = -0.0621 eV⁻¹, U = 3.758 eV
Eu (atom 46 and its equivalents): n₀ = 6.1127, χ₀ = -0.0689 eV⁻¹, χ = -0.0560 eV⁻¹, U = 3.344 eV
Eu (atom 47 and its equivalents): n₀ = 6.1127, χ₀ = -0.0689 eV⁻¹, χ = -0.0560 eV⁻¹, U = 3.344 eV

U by element, polymorph S5. The U used comes from the state before the last search, as the mean over that element's sites, and the last column is how far it moves when recalculated in that search's lowest state
element  U used (eV)  from             change (eV)
Cr       3.59         linear response  0.05
Eu       2.95         linear response  0.49

Occupation-matrix control in r²SCAN+U, polymorph S5, Cr with 3 electrons: 12 of 12 starts converged (the shell has 10 high-spin fillings), and the lowest 10 are listed
start                  above lowest (eV an ion)  gap (eV)  moments (μB)
↑ xz yz xy, ↓ none     0.0000                    0.27      Cr +2.41,+2.41 Eu |m| 5.91 to 5.92
↑ xz yz x2-y2, ↓ none  0.0001                    0.27      Cr +2.41,+2.41 Eu |m| 5.91 to 5.92
↑ z2 xz xy, ↓ none     0.0002                    0.26      Cr +2.41,+2.41 Eu |m| 5.91 to 5.92
↑ z2 yz x2-y2, ↓ none  0.0002                    0.27      Cr +2.41,+2.41 Eu |m| 5.91 to 5.92
↑ z2 xz x2-y2, ↓ none  0.0002                    0.27      Cr +2.41,+2.41 Eu |m| 5.91 to 5.92
↑ yz x2-y2 xy, ↓ none  0.0003                    0.26      Cr +2.41,+2.41 Eu |m| 5.91 to 5.92
↑ xz x2-y2 xy, ↓ none  0.0004                    0.26      Cr +2.41,+2.41 Eu |m| 5.91 to 5.92
↑ z2 xz yz, ↓ none     0.0004                    0.26      Cr +2.41,+2.41 Eu |m| 5.91 to 5.92
↑ z2 yz xy, ↓ none     0.0004                    0.27      Cr +2.41,+2.41 Eu |m| 5.91 to 5.92
↑ z2 x2-y2 xy, ↓ none  0.0028                    0.26      Cr -2.41,-2.41 Eu |m| 5.91 to 5.92

Occupation-matrix control in r²SCAN+U, polymorph S5, Eu with 6 electrons: 11 of 11 starts converged, and the lowest 10 end within 1 meV an ion of each other
above lowest (eV an ion)  gap (eV)  moments (μB)
0.0000                    0.27      Cr +2.41,+2.41 Eu |m| 5.91 to 5.92

U-ramping in r²SCAN+U, polymorph S5
share of U  E (eV)         gap (eV)
0           -114203.59191  0.0
0.1         -114205.97924  0.0
0.2         -114200.41263  0.0
0.4         -114206.96334  0.012
0.6         -114208.83138  0.042
0.8         -114207.70247  0.099
1           -114206.63124  0.256

The routes to the ground state at that U, polymorph S5. Each is named for its start, which the run is free to leave. The fillings tried have the nominal charge's count of electrons, or one within an electron of it. Where none of them beat the state that the search began with, an element's lowest filling is that state's
route                          E (eV)         gap (eV)  moments (μB)
lowest of all                  -114206.63662  0.267     Cr +2.41,+2.41 Eu +5.92,+5.92,+5.92,+5.92,+5.91,+5.91
each element's lowest filling  -114206.63633  0.266     Cr +2.41,+2.41 Eu +5.92,+5.92,+5.92,+5.92,+5.91,+5.91
Our code's search              -114191.76025  0.836     Cr -2.40,+2.40 Eu +1.96,-0.00,-1.96,-0.00,+5.91,-1.96
U-ramping                      -114206.63124  0.256     Cr -2.41,-2.41 Eu +5.92,+5.91,-5.92,+5.91,+5.91,+5.91

Unlike fillings after relaxation of the cell and atoms in r²SCAN+U+D4, polymorph S5. The spin orders are calculated on filling 1
state      atoms  volume (Å³ an atom)  space group  E (eV)         gap (eV)  moments (μB)
filling 1  48     12.293               Cc           -114211.22056  1.414     Cr +2.48,+2.48 Eu +5.91,+5.91,+5.91,+5.91,+5.91,+5.91
filling 2  48     12.293               Cc           -114211.22052  1.417     Cr +2.48,+2.48 Eu +5.91,+5.91,+5.91,+5.91,+5.91,+5.91
filling 3  48     12.281               Cc           -114208.70776  1.189     Cr +0.82,+0.82 Eu +5.91,+5.91,+5.91,+5.91,+5.91,+5.91

The same in HSE06+D4, polymorph S5
state      E (eV)         gap (eV)  moments (μB)
filling 1  -114018.27299  2.76      Cr +2.46,+2.46 Eu +5.90,+5.90,+5.90,+5.90,+5.90,+5.90
filling 3  -114018.2887   2.731     Cr +2.45,+2.45 Eu +5.90,+5.90,+5.90,+5.90,-5.90,+5.90

The primitive cell to which the supercells and wavevectors below refer, and its spins, polymorph S5
a =   0.3774   0.0000  -5.2856  (Å; length 5.299)
b =  -0.0000  -5.5127   0.0000  (Å; length 5.513)
c = -20.2502   2.7563  -0.0041  (Å; length 20.437)
element  fractional position   moment (μB)
Cr       0.3770 0.6744 0.0615  +2.48
Cr       0.8770 0.3862 0.0615  +2.48
Eu       0.2840 0.5334 0.5674  +5.91
Eu       0.6182 0.9017 0.3118  +5.91
Eu       0.7840 0.0332 0.5674  +5.91
Eu       0.1182 0.4093 0.3118  +5.91
Eu       0.7577 0.1627 0.8230  +5.91
Eu       0.2577 0.6594 0.8230  +5.91

Collinear spin orders in r²SCAN+U, polymorph S5, with the occupation matrices held (which in tests changed such energies by up to about a third): the lowest 14 of 35, each against parallel spins in its own supercell (rows of the matrix on the primitive cell)
supercell    spins             above parallel (meV a primitive cell)  gap (eV)
100/011/002  uuuddududduddudu  -3.468                                 1.52
100/020/001  ddduudduuuduuddu  -3.341                                 1.52
100/020/001  uudduuuudddduudd  -2.957                                 1.52
100/020/001  uuduuuuudddduddd  -2.558                                 1.52
100/020/001  uudduduudddududd  -2.229                                 1.52
100/010/001  uuuddudu          -2.224                                 1.40
100/020/001  dduuuuuuuudddddd  -2.029                                 1.53
100/010/001  uuuuddud          -1.961                                 1.40
100/020/001  uuuuuuddddududuu  -1.335                                 1.52
100/020/001  uuuududduuddudud  -0.680                                 1.41
100/010/001  uuuududd          -0.094                                 1.40
100/010/001  uududuuu          0.289                                  1.40
100/010/001  uudddddd          1.131                                  1.41
100/010/001  uuududdd          1.414                                  1.41

The order that is called the lowest from here on, polymorph S5
uuuddududduddudu in 100/011/002

Heisenberg fit, E = −Σ J s·s′ over pairs of unit spins within 7.0 Å, polymorph S5: 35 orders, rms energy 13.025 meV, rms miss of an order that is left out 0.261 meV
pair   distance (Å)  pairs a cell  J (meV)         error (meV)
Cr–Cr  3.09–3.09     2             5.313           0.021
Cr–Cr  4.73–4.74     2             0.028           0.023
Cr–Cr  5.30–5.30     2             0.074           0.031
Cr–Cr  5.51–5.51     2             -0.314          0.023
Cr–Eu  4.86–4.86     2             0.038           0.026
Cr–Eu  5.17–5.17     2             -0.004          0.025
Cr–Eu  5.76–5.78     4             0.035           0.015
Cr–Eu  6.04–6.04     2             0.013           0.022
Cr–Eu  6.31–6.32     4             0.002           0.014
Cr–Eu  6.55–6.71     6             0.022           0.012
Cr–Eu  6.90–6.97     4             0.048           0.013
Eu–Eu  3.79–3.85     12            -0.115          0.004
Eu–Eu  5.19–5.30     10            0.009           0.008
Eu–Eu  5.51–5.51     6             -0.018          0.008
Eu–Eu  6.22–6.24     8             0.002           0.005
Eu–Eu  6.64–6.66     8             not determined

Our DFT code, HSE06, polymorph S5, the lowest order, run in supercell 100/011/002
Crystal: 96 atoms, lattice volume = 1180.126 Å³
Magnetization: 0.0000 μB (426.0000 up, 426.0000 down)
Absolute magnetization: 85.8247 μB (∫|ρ↑−ρ↓|, with the PAW one-centre terms)
E sigma→0 (E₀):  -228017.208642 eV

Our DFT code, HSE06, polymorph S5, a rival (uuuddudu in 100/010/001), run in supercell 100/011/002
Crystal: 96 atoms, lattice volume = 1180.126 Å³
Magnetization: 12.0000 μB (432.0000 up, 420.0000 down)
Absolute magnetization: 85.8799 μB (∫|ρ↑−ρ↓|, with the PAW one-centre terms)
E sigma→0 (E₀):  -228017.202612 eV

Classical Monte Carlo on the fitted couplings, without anisotropy, polymorph S5. Those that aren't determined keep the damped fit's own values. The order parameter m is the root of the spins' share in their strongest wavevector, and the other columns are the largest cell's. χ is from the net moment's mean square with nothing subtracted, so in a cell with a net moment it grows with the cell
T (K)  m, 576 spins  m, 1024 spins  m, 4608 spins  C (k_B a spin)  χ (μB/T a spin)  net moment / saturation  wavevector
2.82   0.428         0.423          0.323          0.40            1.24             0.011                    0 0.5 0.5
3.74   0.404         0.396          0.378          0.37            1.23             0.012                    0 0.5 0.25
4.96   0.376         0.360          0.318          0.34            0.99             0.013                    0 0.5 0.5
6.14   0.382         0.360          0.306          0.34            0.881            0.013                    0 0.5 0.5
8.15   0.344         0.320          0.240          0.32            0.625            0.013                    0 0.5 0.25
10.1   0.313         0.301          0.214          0.33            0.543            0.013                    0 0.5 0
13.4   0.272         0.234          0.152          0.31            0.452            0.014                    0 0.5 0.25
17.7   0.245         0.199          0.113          0.24            0.393            0.015                    0 0.5 0.25
21.9   0.227         0.179          0.097          0.25            0.312            0.015                    0 0.417 0.25

Peaks in that Monte Carlo, polymorph S5
spins  peak of m's variance (K)  maximum of smoothed C (K)  its height (k_B a spin)
576    7.8                       0.975                      1.46
1024   3.73                      0.909 (the coldest run)    1.54
4608   8.8                       0.909 (the coldest run)    1.94
peak of m's variance for 8 sets of couplings drawn from the fit's errors, each cooled through half as many temperatures, 576 spins (K): 1.59, 1.66, 1.61, 1.63, 1.63, 1.6, 1.63, 1.04
their standard deviation (K): 0.21
m at the lowest temperature (0.909 K), from the smallest cell to the largest: 0.459, 0.488, 0.381
the largest cell's strongest wavevector at the 35 temperatures below the peak: 0 0.5 0.25 at 20; 0 0.5 0.5 at 9; 0 0.5 0 at 6
its highest m there: 0.452, too low to establish an order with one wavevector

The lowest order after its own relaxation in r²SCAN+U+D4, polymorph S5. A supercell has its own k-mesh, so this energy doesn't compare with the primitive cell's
state         atoms  volume (Å³ an atom)  space group  E (eV)         gap (eV)  moments (μB)
lowest order  96     12.293               Cc           -228422.44922  1.523     Cr +2.48,+2.48,-2.48,-2.48 Eu |m| 5.91 to 5.91



Our DFT code, the run with spin–orbit coupling, polymorph S5. Fully relativistic potentials give this energy a zero of its own.
r²SCAN+U gives a shell that isn't half full too little orbital moment, in an f shell by several times, so its orbital and total moments here are unreliable
Magnetization: |M| = 0.0015 μB,  M = (-0.0000, -0.0015, +0.0000) μB
E sigma→0 (E₀):  -228105.251426 eV
--- Hubbard shell moments (per corrected site; Tr N in electrons; μ in μ_B) ---
  shell 0 (Cr): Tr N=4.1575  μ_S=(+2.8771, +0.0000, -0.0000)  μ_L=(-0.0288, +0.0004, +0.0001)  μ=(+2.8483, +0.0004, +0.0000)
  shell 1 (Cr): Tr N=4.1575  μ_S=(+2.8770, -0.0000, -0.0000)  μ_L=(-0.0288, -0.0003, +0.0001)  μ=(+2.8482, -0.0004, +0.0000)
  shell 2 (Eu): Tr N=6.1083  μ_S=(+5.9356, +0.0003, -0.0001)  μ_L=(-0.3682, -0.0032, +0.0005)  μ=(+5.5675, -0.0029, +0.0004)
  shell 3 (Eu): Tr N=6.1078  μ_S=(-5.9354, -0.0002, -0.0000)  μ_L=(+0.3691, +0.0015, +0.0004)  μ=(-5.5663, +0.0013, +0.0004)
  shell 4 (Eu): Tr N=6.1083  μ_S=(-5.9356, +0.0003, +0.0001)  μ_L=(+0.3683, -0.0032, -0.0005)  μ=(-5.5674, -0.0029, -0.0004)
  (the other shells' lines are left out)

Our DFT code, high-frequency dielectric response in HSE06, polymorph S5
The run left the spins that it started with, so it sets no share of exact exchange, and the final method is HSE06+D4.

On the structure relaxed in HSE06+D4, polymorph S5 (96 atoms, Cc, 12.059 Å³ an atom). The gaps are between the points of a coarse k-mesh, and so are upper limits
method and order          E (eV)         gap (eV)  net moment (μB)  moments (μB)
HSE06+D4, lowest order    -228036.93895  2.856     0.0              Cr +2.43,+2.43,-2.43,-2.43 Eu |m| 5.89 to 5.89
HSE06+D4, parallel spins  -228036.92264  2.732     60.0             Cr +2.43,+2.43,+2.43,+2.43 Eu |m| 5.89 to 5.89
runs in which some moments turned over or changed size, to under a third, and which so ended in another state than they started in: that relaxation; the first row; the second row
the first row thereby came back to the order in which that relaxation began

The lowest order's own cell after that relaxation, and its moments over 0.3 μB, polymorph S5. Some moments turned over or were lost in that relaxation, so this is no longer the lowest order
a =  -0.3750   0.0000   5.2546  (Å; length 5.268)
b =  -0.0002 -10.9609  -0.0001  (Å; length 10.961)
c =  20.1001   2.7407   0.0025  (Å; length 20.286)
element  fractional position   moment (μB)
Cr       0.6236 0.3059 0.9385  +2.43
Cr       0.1236 0.1629 0.9385  +2.43
Eu       0.7140 0.9830 0.4326  +5.89
Eu       0.3826 0.2950 0.6887  +1.97
Eu       0.2140 0.7329 0.4326  -5.89
Eu       0.8826 0.0489 0.6887  +5.89
Eu       0.2429 0.6697 0.1765  -5.89
Eu       0.7428 0.9181 0.1765  +5.89
Cr       0.6235 0.8059 0.9385  -2.43
Cr       0.1235 0.6629 0.9385  -2.43
Eu       0.7140 0.4830 0.4325  +5.89
Eu       0.3826 0.7950 0.6887  -5.89
Eu       0.2140 0.2329 0.4326  -5.89
Eu       0.8826 0.5488 0.6887  +5.89
Eu       0.2428 0.1697 0.1765  -5.89
Eu       0.7429 0.4181 0.1765  +5.89

### Limits

An order is the lowest only among the collinear ones that were tried, and on the one state of the open shells that they started from. Any temperature is for classical spins with fitted couplings. For an open f shell that isn't half filled, those leave out the shell's large anisotropy, and the temperature is no prediction.

## Thermal expansion and heat capacity of polymorph S5

The phonons here are calculated in the learned interatomic potential that was used for the structure search.

A harmonic crystal doesn't expand. A real one does because its frequencies change with strain, so that straining it can lower the phonons' free energy at the cost of some elastic energy. Two routes are taken. The first expands to first order about the static structure, which gives every direction. The second finds the least of the free energy over several volumes, which also gives the bulk modulus against temperature, but it keeps the static shape of the cell at each volume. Neither includes the change of frequency that the phonons' own amplitudes bring.

### Polymorph S5

The structure (Cc, 48 atoms) was taken from DFT and relaxed again in the learned potential, since phonons need a structure at rest in the forces that are used. Its volume went from 12.270 to 12.189 Å³ per atom, a change of −0.7%, and the furthest that an atom moved within the cell was 0.082 Å. The conventional cell is then a = 40.288, b = 5.504 and c = 5.290 Å, with α = 90.0°, β = 94.0° and γ = 90.0°.

The force constants come from moving each of the 48 atoms of the primitive cell by ±0.02 Å along three axes, in a supercell of 576 atoms whose shortest repeat is 19.6 Å. On a mesh of 12×10×2 wave vectors, which avoids Γ, the frequencies reach 26.11 THz and average 11.22 THz. The lowest is 0.49 THz, so none is imaginary.

The mesh's modes are spread as follows, per atom of the crystal. Each mode is divided among the elements by their shares of its kinetic energy.

| Frequency (THz) | All | O | Cr | Nb | Eu |
| --- | --- | --- | --- | --- | --- |
| 0.00 to 0.87 | 0.0016 | 0.0003 | 0.0001 | 0.0005 | 0.0006 |
| 0.87 to 1.74 | 0.0155 | 0.0031 | 0.0005 | 0.0048 | 0.0070 |
| 1.74 to 2.61 | 0.0585 | 0.0089 | 0.0012 | 0.0164 | 0.0320 |
| 2.61 to 3.48 | 0.1634 | 0.0177 | 0.0036 | 0.0409 | 0.1012 |
| 3.48 to 4.35 | 0.1722 | 0.0216 | 0.0058 | 0.0510 | 0.0939 |
| 4.35 to 5.22 | 0.1580 | 0.0329 | 0.0061 | 0.0597 | 0.0592 |
| 5.22 to 6.09 | 0.1705 | 0.0682 | 0.0092 | 0.0580 | 0.0351 |
| 6.09 to 6.96 | 0.1668 | 0.0834 | 0.0079 | 0.0536 | 0.0219 |
| 6.96 to 7.84 | 0.1549 | 0.1009 | 0.0099 | 0.0383 | 0.0057 |
| 7.84 to 8.71 | 0.1832 | 0.1278 | 0.0096 | 0.0401 | 0.0057 |
| 8.71 to 9.58 | 0.1740 | 0.1347 | 0.0103 | 0.0249 | 0.0041 |
| 9.58 to 10.45 | 0.1592 | 0.1274 | 0.0128 | 0.0167 | 0.0023 |
| 10.45 to 11.32 | 0.1398 | 0.1127 | 0.0132 | 0.0122 | 0.0016 |
| 11.32 to 12.19 | 0.1427 | 0.1175 | 0.0154 | 0.0086 | 0.0012 |
| 12.19 to 13.06 | 0.1104 | 0.0986 | 0.0064 | 0.0047 | 0.0007 |
| 13.06 to 13.93 | 0.1069 | 0.0969 | 0.0050 | 0.0046 | 0.0005 |
| 13.93 to 14.80 | 0.1217 | 0.1144 | 0.0026 | 0.0044 | 0.0004 |
| 14.80 to 15.67 | 0.0920 | 0.0865 | 0.0015 | 0.0038 | 0.0002 |
| 15.67 to 16.54 | 0.0240 | 0.0216 | 0.0002 | 0.0022 | 0.0000 |
| 16.54 to 17.41 | 0.0972 | 0.0877 | 0.0011 | 0.0083 | 0.0001 |
| 17.41 to 18.28 | 0.0611 | 0.0557 | 0.0004 | 0.0048 | 0.0001 |
| 18.28 to 19.15 | 0.1153 | 0.1070 | 0.0004 | 0.0077 | 0.0002 |
| 19.15 to 20.02 | 0.0800 | 0.0719 | 0.0003 | 0.0076 | 0.0003 |
| 20.02 to 20.89 | 0.0498 | 0.0441 | 0.0002 | 0.0053 | 0.0002 |
| 20.89 to 21.76 | 0.0490 | 0.0434 | 0.0003 | 0.0050 | 0.0002 |
| 21.76 to 22.64 | 0.0286 | 0.0252 | 0.0002 | 0.0031 | 0.0001 |
| 22.64 to 23.51 | 0.0245 | 0.0218 | 0.0002 | 0.0024 | 0.0000 |
| 23.51 to 24.38 | 0.0995 | 0.0941 | 0.0002 | 0.0050 | 0.0001 |
| 24.38 to 25.25 | 0.0628 | 0.0584 | 0.0003 | 0.0040 | 0.0001 |
| 25.25 to 26.12 | 0.0170 | 0.0154 | 0.0002 | 0.0013 | 0.0000 |

#### Heat capacity and entropy

With x = hν/kT, a mode adds k·x²eˣ/(eˣ − 1)² to the heat capacity, k[x/(eˣ − 1) − ln(1 − e⁻ˣ)] to the entropy, and hν/2 + kT ln(1 − e⁻ˣ) to the free energy. These are averaged over the mesh, and given per atom. The mean square frequency is 164.61 THz², which corresponds to a Debye temperature of (h/k)·√(5⟨ν²⟩/3) = 795 K.

| T (K) | Free energy (meV) | Energy (meV) | Entropy (k) | Cv (k) | Cv (J/(g K)) |
| --- | --- | --- | --- | --- | --- |
| 0 | 69.60 | 69.60 | 0.0000 | 0.0000 | 0.0000 |
| 30 | 69.58 | 69.65 | 0.0264 | 0.0836 | 0.0147 |
| 40 | 69.54 | 69.76 | 0.0623 | 0.1746 | 0.0307 |
| 50 | 69.47 | 69.95 | 0.1126 | 0.2823 | 0.0496 |
| 75 | 69.05 | 70.88 | 0.2824 | 0.5779 | 0.1016 |
| 100 | 68.22 | 72.44 | 0.4892 | 0.8712 | 0.1531 |
| 125 | 66.93 | 74.61 | 0.7131 | 1.1405 | 0.2004 |
| 150 | 65.15 | 77.33 | 0.9426 | 1.3793 | 0.2424 |
| 200 | 60.11 | 84.15 | 1.3952 | 1.7661 | 0.3104 |
| 250 | 53.16 | 92.40 | 1.8214 | 2.0502 | 0.3603 |
| 300 | 44.46 | 101.71 | 2.2145 | 2.2571 | 0.3966 |
| 350 | 34.13 | 111.77 | 2.5744 | 2.4086 | 0.4233 |
| 400 | 22.32 | 122.41 | 2.9037 | 2.5210 | 0.4430 |
| 450 | 9.15 | 133.46 | 3.2058 | 2.6058 | 0.4579 |
| 500 | −5.27 | 144.83 | 3.4839 | 2.6709 | 0.4694 |
| 600 | −37.48 | 168.27 | 3.9795 | 2.7619 | 0.4854 |
| 700 | −73.67 | 192.34 | 4.4100 | 2.8205 | 0.4957 |
| 800 | −113.34 | 216.83 | 4.7894 | 2.8602 | 0.5026 |
| 900 | −156.10 | 241.60 | 5.1280 | 2.8883 | 0.5076 |
| 1000 | −201.63 | 266.59 | 5.4334 | 2.9087 | 0.5112 |

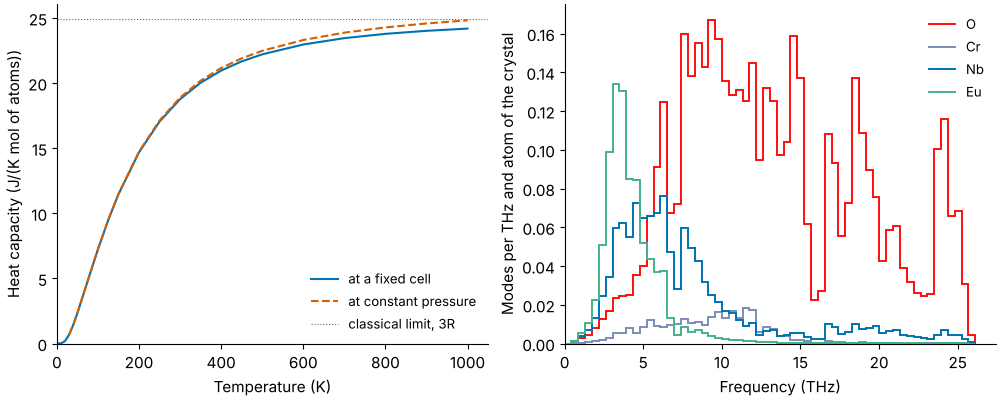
The lattice's heat capacity in S5 (left), and the density of the phonons from which it comes, divided among the elements by their shares of each mode's kinetic energy (right).

#### Stiffness

The cell was strained by ±0.6% in each of the six Voigt directions, with shears as engineering strains, and its atoms were relaxed each time. x, y and z are the Cartesian axes in which the conventional cell's unit vectors are a = (1.000, 0.000, 0.000), b = (0.000, 1.000, 0.000), c = (−0.071, 0.000, 0.997). Stresses are in GPa, and positive in tension.

| Strain | xx | yy | zz | yz | xz | xy | Energy (meV/atom) | Largest shift (Å) |
| --- | --- | --- | --- | --- | --- | --- | --- | --- |
| +xx | 1.845 | 0.694 | 0.776 | 0.000 | 0.016 | 0.000 | 0.426 | 0.008 |
| −xx | −1.873 | −0.726 | −0.809 | 0.000 | −0.014 | 0.000 | 0.430 | 0.008 |
| +yy | 0.692 | 1.325 | 0.616 | 0.000 | 0.009 | 0.000 | 0.308 | 0.010 |
| −yy | −0.727 | −1.390 | −0.639 | 0.000 | −0.011 | 0.000 | 0.318 | 0.010 |
| +zz | 0.778 | 0.617 | 1.670 | 0.000 | −0.008 | 0.000 | 0.386 | 0.012 |
| −zz | −0.806 | −0.637 | −1.707 | 0.000 | 0.008 | 0.000 | 0.392 | 0.012 |
| +yz | −0.002 | −0.002 | −0.003 | 0.480 | 0.000 | 0.009 | 0.113 | 0.005 |
| −yz | −0.002 | −0.002 | −0.003 | −0.480 | 0.000 | −0.009 | 0.113 | 0.005 |
| +xz | 0.011 | 0.011 | −0.014 | 0.000 | 0.450 | 0.000 | 0.106 | 0.009 |
| −xz | −0.020 | −0.009 | 0.002 | 0.000 | −0.449 | 0.000 | 0.106 | 0.009 |
| +xy | −0.007 | −0.006 | −0.002 | 0.009 | −0.001 | 0.431 | 0.102 | 0.008 |
| −xy | −0.007 | −0.006 | −0.002 | −0.009 | −0.001 | −0.431 | 0.102 | 0.008 |

Each column of the stiffness is the difference between two such stresses over 0.012. So C₁₁ = (1.845 − (−1.873))/0.012 = 309.8 GPa. Making the matrix symmetric and giving it the relaxed structure's symmetry changes no entry by more than 0.1 GPa.

| C (GPa) | xx | yy | zz | yz | xz | xy |
| --- | --- | --- | --- | --- | --- | --- |
| xx | 309.8 | 118.3 | 132.1 | 0.0 | 2.6 | 0.0 |
| yy | 118.3 | 226.2 | 104.5 | 0.0 | 1.7 | 0.0 |
| zz | 132.1 | 104.5 | 281.4 | 0.0 | −1.4 | 0.0 |
| yz | 0.0 | 0.0 | 0.0 | 80.1 | 0.0 | 1.4 |
| xz | 2.6 | 1.7 | −1.4 | 0.0 | 74.9 | 0.0 |
| xy | 0.0 | 0.0 | 0.0 | 1.4 | 0.0 | 71.8 |

Its least eigenvalue is 71.6 GPa, so it resists every strain. Its inverse is the compliance S, and one over the sum of S's upper left nine entries is the static bulk modulus under even pressure, 164.9 GPa.

#### Grüneisen parameters

The force constants were calculated again in each of the twelve strained cells. A mode with eigenvector e and angular frequency ω then has γᵢ = −⟨e|∂D/∂εᵢ|e⟩/(2ω²) = −∂ln ω/∂εᵢ, where D is the dynamical matrix, and its volume parameter is the mean of γ along x, y and z. The optical modes at Γ are these. Each tensor is given the relaxed structure's symmetry, since a supercell can have less. Modes within 0.005 THz share their mean. No separate long-range electric term is added to the phonons, so the splitting of longitudinal from transverse optical modes is missing at Γ and rough near it.

| Mode | THz | Mostly | γ xx | γ yy | γ zz | γ volume |
| --- | --- | --- | --- | --- | --- | --- |
| 4 | 1.55 | Eu 51% | 0.95 | −0.55 | 2.11 | 0.84 |
| 5 | 1.56 | Eu 52% | 2.54 | 1.96 | 0.97 | 1.82 |
| 6 | 1.67 | Eu 44% | 2.48 | 2.27 | 0.42 | 1.72 |
| 7 | 1.69 | Eu 42% | 1.10 | −1.04 | 2.29 | 0.79 |
| 8 | 2.75 | Eu 53% | 2.92 | 2.52 | 1.30 | 2.25 |
| 9 | 2.90 | Eu 40% | 1.45 | −0.22 | 1.90 | 1.04 |
| 10 | 3.19 | Eu 53% | 0.89 | 1.00 | 0.91 | 0.94 |
| 11 | 3.48 | Nb 35% | 1.33 | 1.37 | 1.08 | 1.26 |
| 12 | 3.52 | Eu 77% | 2.15 | 3.55 | 1.38 | 2.36 |
| 13 | 3.60 | Nb 45% | 2.16 | 2.72 | 1.02 | 1.97 |
| 14 | 3.67 | Nb 57% | 2.25 | 2.57 | 1.45 | 2.09 |
| 15 | 3.69 | Eu 59% | 2.26 | 2.80 | 1.38 | 2.15 |
| 16 | 3.70 | Eu 79% | 2.24 | 2.53 | 1.28 | 2.02 |
| 17 | 3.91 | Eu 60% | 1.37 | 3.50 | 2.09 | 2.32 |
| 18 | 4.06 | Eu 66% | 1.25 | 1.96 | 1.50 | 1.57 |
| 19 | 4.11 | Eu 61% | 1.47 | 2.83 | 1.86 | 2.05 |
| 20 | 4.28 | Nb 47% | 1.68 | 1.17 | 1.91 | 1.58 |
| 21 | 4.37 | Eu 44% | 1.52 | 1.35 | 1.13 | 1.33 |
| 22 | 4.45 | Eu 53% | 1.26 | 1.18 | 1.63 | 1.36 |
| 23 | 4.53 | Eu 60% | 2.48 | 2.77 | 1.37 | 2.21 |
| 24 | 4.78 | Eu 67% | 1.42 | 1.12 | 1.50 | 1.34 |
| 25 | 4.85 | Eu 59% | 0.90 | 0.36 | 1.36 | 0.87 |
| 26 | 4.94 | Eu 49% | 2.58 | 2.02 | 1.76 | 2.12 |
| 27 | 5.06 | Eu 46% | 1.59 | 0.45 | 1.03 | 1.02 |
| 28 | 5.24 | Nb 54% | 1.65 | 1.09 | 1.96 | 1.57 |
| 29 | 5.35 | Nb 67% | 2.38 | 1.58 | 2.88 | 2.28 |
| 30 | 5.37 | O 44% | 0.82 | 0.45 | 1.05 | 0.77 |
| 31 | 5.45 | Nb 38% | 1.66 | 0.85 | 1.21 | 1.24 |
| 32 | 5.49 | O 41% | 0.98 | −0.19 | 0.71 | 0.50 |
| 33 | 5.54 | Nb 54% | 0.71 | 0.17 | 1.34 | 0.74 |
| 34 | 5.70 | O 50% | 1.00 | 0.47 | 1.06 | 0.84 |
| 35 | 5.87 | O 48% | 1.23 | 1.06 | 1.01 | 1.10 |
| 36 | 5.89 | O 41% | 1.53 | 1.95 | 1.32 | 1.60 |
| 37 | 6.05 | O 57% | 1.25 | 1.09 | 0.65 | 1.00 |
| 38 | 6.09 | O 65% | 1.56 | 0.31 | 1.06 | 0.97 |
| 39 | 6.16 | O 63% | 1.57 | 0.28 | 0.96 | 0.94 |
| 40 | 6.28 | O 44% | 0.58 | 0.20 | 0.90 | 0.56 |
| 41 | 6.31 | O 56% | 0.16 | 0.32 | −0.17 | 0.10 |
| 42 | 6.36 | O 62% | 1.88 | 0.49 | 1.13 | 1.16 |
| 43 | 6.46 | O 75% | −0.50 | −1.49 | −0.52 | −0.83 |
| 44 | 6.57 | Eu 35% | 1.27 | 1.73 | 0.93 | 1.31 |
| 45 | 6.60 | O 59% | 0.84 | −0.25 | −0.08 | 0.17 |
| 46 | 6.88 | O 55% | 1.35 | 2.31 | 0.60 | 1.42 |
| 47 | 7.54 | O 77% | 0.93 | 0.77 | 0.21 | 0.64 |
| 48 | 7.56 | O 40% | 0.15 | 0.43 | 0.42 | 0.33 |
| 49 | 7.69 | O 66% | 0.52 | 0.71 | 0.82 | 0.68 |
| 50 | 7.69 | O 63% | 0.52 | 0.71 | 0.82 | 0.68 |
| 51 | 7.72 | O 86% | −0.38 | −0.10 | 1.04 | 0.19 |
| 52 | 7.81 | O 84% | 2.36 | 2.10 | 1.48 | 1.98 |
| 53 | 7.90 | O 88% | 2.24 | 1.65 | 2.11 | 2.00 |
| 54 | 7.95 | O 83% | 0.00 | 0.17 | 1.04 | 0.40 |
| 55 | 8.01 | O 94% | 2.59 | 1.95 | 1.91 | 2.15 |
| 56 | 8.10 | O 72% | 1.69 | 2.27 | 1.54 | 1.83 |
| 57 | 8.26 | O 73% | 1.87 | 1.98 | 1.37 | 1.74 |
| 58 | 8.40 | O 63% | 1.87 | 1.50 | 1.78 | 1.72 |
| 59 | 8.43 | O 61% | 0.37 | 0.21 | 0.26 | 0.28 |
| 60 | 8.46 | O 49% | 0.90 | 0.48 | 0.94 | 0.77 |
| 61 | 8.49 | O 57% | 1.69 | 2.42 | 1.36 | 1.82 |
| 62 | 8.53 | O 60% | 1.35 | 0.61 | 1.59 | 1.18 |
| 63 | 8.64 | O 82% | 2.40 | 1.07 | 1.94 | 1.80 |
| 64 | 8.80 | O 80% | 0.31 | 0.64 | 0.85 | 0.60 |
| 65 | 9.05 | O 48% | 0.95 | 0.49 | 1.42 | 0.95 |
| 66 | 9.08 | O 49% | 1.63 | 1.16 | 1.59 | 1.46 |
| 67 | 9.32 | Nb 47% | 1.28 | 0.63 | 1.75 | 1.22 |
| 68 | 9.38 | O 56% | 0.84 | 0.32 | 1.24 | 0.80 |
| 69 | 9.42 | O 71% | −0.10 | 0.80 | 1.95 | 0.88 |
| 70 | 9.57 | O 92% | 0.91 | 0.75 | 1.48 | 1.05 |
| 71 | 9.62 | O 98% | 0.68 | 0.58 | 1.26 | 0.84 |
| 72 | 9.68 | O 59% | 0.57 | 0.62 | 0.79 | 0.66 |
| 73 | 9.84 | O 55% | 0.98 | 0.92 | 1.13 | 1.01 |
| 74 | 10.39 | O 92% | −0.27 | 0.47 | 2.04 | 0.74 |
| 75 | 10.41 | O 92% | 1.68 | 1.89 | 1.27 | 1.61 |
| 76 | 10.55 | O 74% | 0.98 | 0.87 | 1.66 | 1.17 |
| 77 | 10.61 | O 61% | 0.84 | 0.92 | 1.11 | 0.96 |
| 78 | 10.85 | O 87% | 1.29 | 1.23 | 1.97 | 1.50 |
| 79 | 10.89 | O 93% | 1.59 | 1.77 | 1.19 | 1.52 |
| 80 | 10.99 | O 77% | 0.60 | 0.69 | 0.66 | 0.65 |
| 81 | 11.07 | O 80% | 1.44 | 1.00 | 1.46 | 1.30 |
| 82 | 11.36 | O 79% | 1.19 | 0.88 | 1.40 | 1.15 |
| 83 | 11.54 | O 60% | 1.37 | 0.72 | 0.97 | 1.02 |
| 84 | 11.76 | O 84% | 1.46 | 1.17 | 1.74 | 1.46 |
| 85 | 11.88 | O 85% | 1.39 | 1.21 | 1.80 | 1.47 |
| 86 | 11.91 | O 84% | 0.86 | 0.40 | 1.10 | 0.79 |
| 87 | 11.97 | O 90% | 0.80 | 0.37 | 1.27 | 0.81 |
| 88 | 12.03 | O 95% | 0.80 | 0.29 | 1.34 | 0.81 |
| 89 | 12.09 | O 80% | 1.56 | 1.34 | 1.91 | 1.60 |
| 90 | 12.22 | O 89% | 0.77 | 1.72 | 1.80 | 1.43 |
| 91 | 12.23 | O 83% | 2.45 | 1.80 | 2.42 | 2.22 |
| 92 | 12.41 | O 92% | 1.20 | 1.27 | 1.32 | 1.26 |
| 93 | 12.52 | O 84% | 1.67 | 1.69 | 1.90 | 1.75 |
| 94 | 12.58 | O 93% | 1.13 | 1.26 | 1.32 | 1.24 |
| 95 | 12.92 | O 89% | 1.30 | 1.22 | 1.68 | 1.40 |
| 96 | 13.02 | O 94% | 1.11 | 1.91 | 1.74 | 1.59 |
| 97 | 13.32 | O 94% | 0.94 | 1.39 | 1.51 | 1.28 |
| 98 | 13.48 | O 80% | 0.73 | 0.98 | 1.03 | 0.91 |
| 99 | 14.02 | O 94% | 1.28 | 1.34 | 1.18 | 1.27 |
| 100 | 14.15 | O 83% | 0.90 | 0.56 | 1.08 | 0.85 |
| 101 | 14.16 | O 97% | 0.96 | 1.43 | 1.38 | 1.26 |
| 102 | 14.44 | O 99% | 0.77 | 0.50 | 0.98 | 0.75 |
| 103 | 14.50 | O 98% | 0.76 | 0.51 | 1.02 | 0.76 |
| 104 | 14.57 | O 96% | 1.07 | 1.41 | 1.30 | 1.26 |
| 105 | 14.64 | O 96% | 0.70 | 1.27 | 1.82 | 1.26 |
| 106 | 14.78 | O 96% | 0.47 | 0.91 | 1.18 | 0.85 |
| 107 | 15.16 | O 97% | 0.43 | 0.98 | 1.16 | 0.86 |
| 108 | 15.22 | O 94% | 1.09 | 1.07 | 1.64 | 1.27 |
| 109 | 15.54 | O 95% | 1.05 | 1.01 | 1.23 | 1.10 |
| 110 | 15.69 | O 98% | 1.11 | 1.21 | 1.25 | 1.19 |
| 111 | 15.72 | O 85% | 1.17 | 0.77 | 1.86 | 1.27 |
| 112 | 16.33 | O 89% | 1.21 | 0.73 | 1.59 | 1.17 |
| 113 | 16.70 | O 88% | 1.46 | 0.95 | 1.41 | 1.27 |
| 114 | 16.81 | O 94% | 0.74 | 0.90 | 1.38 | 1.00 |
| 115 | 16.96 | O 90% | 1.51 | 0.98 | 1.36 | 1.28 |
| 116 | 17.37 | O 92% | 1.11 | 0.64 | 1.20 | 0.98 |
| 117 | 17.40 | O 93% | 1.06 | 0.79 | 1.10 | 0.99 |
| 118 | 17.50 | O 93% | 1.25 | 0.74 | 1.74 | 1.24 |
| 119 | 18.02 | O 95% | 1.25 | 0.73 | 1.56 | 1.18 |
| 120 | 18.19 | O 94% | 1.44 | 0.76 | 1.33 | 1.18 |
| 121 | 18.64 | O 95% | 1.32 | 0.48 | 1.60 | 1.13 |
| 122 | 18.71 | O 93% | 1.45 | 0.85 | 1.06 | 1.12 |
| 123 | 18.84 | O 96% | 1.40 | 0.63 | 1.78 | 1.27 |
| 124 | 18.95 | O 92% | 1.68 | 1.03 | 1.13 | 1.28 |
| 125 | 19.02 | O 95% | 1.68 | 0.85 | 1.32 | 1.28 |
| 126 | 19.10 | O 92% | 1.50 | 0.71 | 1.15 | 1.12 |
| 127 | 19.31 | O 95% | 1.88 | 0.98 | 1.32 | 1.39 |
| 128 | 19.37 | O 92% | 1.47 | 0.68 | 1.14 | 1.09 |
| 129 | 19.77 | O 87% | 1.42 | 0.91 | 0.48 | 0.94 |
| 130 | 20.09 | O 87% | 1.46 | 0.88 | 0.58 | 0.97 |
| 131 | 20.25 | O 88% | 1.50 | 0.90 | 0.67 | 1.02 |
| 132 | 20.30 | O 86% | 1.25 | 0.81 | 0.69 | 0.92 |
| 133 | 20.72 | O 91% | 1.58 | 1.08 | 0.92 | 1.19 |
| 134 | 23.53 | O 99% | 1.04 | 0.68 | 0.69 | 0.80 |
| 135 | 23.68 | O 99% | 0.95 | 0.63 | 0.60 | 0.73 |
| 136 | 23.90 | O 99% | 1.00 | 0.63 | 0.58 | 0.74 |
| 137 | 24.06 | O 94% | 0.90 | 0.47 | 0.44 | 0.60 |
| 138 | 24.14 | O 93% | 0.85 | 0.45 | 0.43 | 0.58 |
| 139 | 24.39 | O 90% | 1.03 | 0.72 | 0.68 | 0.81 |
| 140 | 24.49 | O 99% | 1.30 | 0.95 | 0.84 | 1.03 |
| 141 | 24.66 | O 92% | 1.06 | 0.66 | 0.61 | 0.78 |
| 142 | 25.11 | O 81% | 0.80 | 0.70 | 0.57 | 0.69 |
| 143 | 25.27 | O 80% | 0.76 | 0.69 | 0.61 | 0.69 |
| 144 | 25.79 | O 86% | 1.34 | 1.03 | 0.88 | 1.08 |

Over the whole mesh, with the branches numbered by frequency at each wave vector:

| Branch | Range (THz) | Mean γ | Its standard deviation | Heat capacity at 300 K (k) | Mostly |
| --- | --- | --- | --- | --- | --- |
| 1 | 0.49 to 2.81 | 1.46 | 0.41 | 0.990 | Eu 57% |
| 2 | 0.56 to 2.82 | 1.39 | 0.41 | 0.990 | Eu 58% |
| 3 | 1.02 to 2.91 | 1.28 | 0.41 | 0.988 | Eu 59% |
| 4 | 1.25 to 2.95 | 1.30 | 0.33 | 0.987 | Eu 59% |
| 5 | 1.31 to 3.05 | 1.26 | 0.30 | 0.985 | Eu 63% |
| 6 | 1.94 to 3.08 | 1.23 | 0.31 | 0.984 | Eu 61% |
| 7 | 1.99 to 3.28 | 1.28 | 0.26 | 0.981 | Eu 58% |
| 8 | 2.49 to 3.32 | 1.42 | 0.26 | 0.980 | Eu 60% |
| 9 | 2.69 to 3.39 | 1.28 | 0.29 | 0.978 | Eu 56% |
| 10 | 2.88 to 3.46 | 1.34 | 0.21 | 0.977 | Eu 56% |
| 11 | 3.23 to 3.52 | 1.51 | 0.31 | 0.976 | Eu 62% |
| 12 | 3.36 to 3.60 | 1.49 | 0.31 | 0.974 | Eu 62% |
| 13 | 3.44 to 3.69 | 1.47 | 0.32 | 0.973 | Eu 61% |
| 14 | 3.52 to 3.78 | 1.45 | 0.28 | 0.972 | Eu 57% |
| 15 | 3.60 to 3.86 | 1.40 | 0.28 | 0.970 | Eu 55% |
| 16 | 3.69 to 3.94 | 1.45 | 0.32 | 0.969 | Eu 59% |
| 17 | 3.82 to 4.14 | 1.38 | 0.34 | 0.967 | Eu 53% |
| 18 | 3.96 to 4.22 | 1.30 | 0.32 | 0.965 | Eu 48% |
| 19 | 4.03 to 4.37 | 1.36 | 0.27 | 0.963 | Eu 46% |
| 20 | 4.15 to 4.48 | 1.38 | 0.18 | 0.961 | Eu 46% |
| 21 | 4.32 to 4.62 | 1.39 | 0.15 | 0.959 | Eu 43% |
| 22 | 4.37 to 4.66 | 1.36 | 0.16 | 0.958 | Eu 43% |
| 23 | 4.49 to 4.79 | 1.50 | 0.18 | 0.955 | Eu 43% |
| 24 | 4.61 to 4.87 | 1.45 | 0.26 | 0.954 | Eu 41% |
| 25 | 4.72 to 5.07 | 1.18 | 0.18 | 0.951 | Nb 41% |
| 26 | 4.78 to 5.11 | 1.23 | 0.26 | 0.949 | Nb 40% |
| 27 | 4.96 to 5.38 | 1.17 | 0.21 | 0.946 | Nb 38% |
| 28 | 5.05 to 5.45 | 1.06 | 0.27 | 0.943 | Nb 34% |
| 29 | 5.15 to 5.67 | 1.16 | 0.24 | 0.941 | Nb 36% |
| 30 | 5.19 to 5.70 | 1.14 | 0.31 | 0.939 | Nb 37% |
| 31 | 5.28 to 5.88 | 0.99 | 0.36 | 0.935 | O 44% |
| 32 | 5.41 to 5.97 | 0.88 | 0.42 | 0.933 | O 47% |
| 33 | 5.56 to 6.11 | 1.16 | 0.47 | 0.931 | O 41% |
| 34 | 5.64 to 6.16 | 1.35 | 0.48 | 0.929 | O 40% |
| 35 | 5.71 to 6.30 | 1.27 | 0.31 | 0.927 | O 44% |
| 36 | 5.84 to 6.35 | 1.36 | 0.46 | 0.925 | O 43% |
| 37 | 5.95 to 6.45 | 1.24 | 0.41 | 0.922 | O 49% |
| 38 | 6.03 to 6.52 | 1.12 | 0.35 | 0.920 | O 52% |
| 39 | 6.15 to 6.60 | 1.03 | 0.28 | 0.918 | O 54% |
| 40 | 6.21 to 6.65 | 1.03 | 0.33 | 0.917 | O 52% |
| 41 | 6.31 to 6.73 | 1.18 | 0.25 | 0.915 | O 49% |
| 42 | 6.38 to 6.84 | 0.95 | 0.34 | 0.912 | O 52% |
| 43 | 6.48 to 7.08 | 0.78 | 0.24 | 0.907 | O 50% |
| 44 | 6.61 to 7.16 | 0.60 | 0.25 | 0.904 | O 54% |
| 45 | 6.73 to 7.36 | 0.54 | 0.17 | 0.898 | O 62% |
| 46 | 6.85 to 7.67 | 0.54 | 0.28 | 0.893 | O 67% |
| 47 | 7.29 to 7.74 | 0.56 | 0.25 | 0.889 | O 70% |
| 48 | 7.42 to 7.79 | 0.62 | 0.25 | 0.886 | O 68% |
| 49 | 7.51 to 7.82 | 0.74 | 0.29 | 0.883 | O 66% |
| 50 | 7.54 to 7.89 | 0.89 | 0.36 | 0.882 | O 65% |
| 51 | 7.59 to 7.93 | 0.83 | 0.28 | 0.880 | O 63% |
| 52 | 7.69 to 8.06 | 0.90 | 0.32 | 0.877 | O 64% |
| 53 | 7.80 to 8.12 | 0.80 | 0.29 | 0.874 | O 67% |
| 54 | 7.88 to 8.24 | 0.82 | 0.38 | 0.872 | O 66% |
| 55 | 8.04 to 8.38 | 1.21 | 0.35 | 0.868 | O 67% |
| 56 | 8.13 to 8.42 | 1.23 | 0.39 | 0.865 | O 66% |
| 57 | 8.20 to 8.49 | 1.17 | 0.36 | 0.863 | O 73% |
| 58 | 8.30 to 8.68 | 1.41 | 0.33 | 0.859 | O 77% |
| 59 | 8.36 to 8.77 | 1.29 | 0.41 | 0.856 | O 75% |
| 60 | 8.42 to 8.84 | 1.33 | 0.33 | 0.854 | O 76% |
| 61 | 8.46 to 8.93 | 1.09 | 0.21 | 0.851 | O 73% |
| 62 | 8.56 to 9.05 | 1.26 | 0.31 | 0.848 | O 76% |
| 63 | 8.71 to 9.33 | 1.52 | 0.29 | 0.843 | O 80% |
| 64 | 8.80 to 9.39 | 1.36 | 0.35 | 0.840 | O 80% |
| 65 | 9.06 to 9.62 | 1.35 | 0.29 | 0.836 | O 75% |
| 66 | 9.11 to 9.67 | 1.33 | 0.30 | 0.833 | O 78% |
| 67 | 9.26 to 9.77 | 1.33 | 0.33 | 0.831 | O 78% |
| 68 | 9.30 to 9.79 | 1.26 | 0.34 | 0.828 | O 77% |
| 69 | 9.46 to 9.88 | 1.30 | 0.27 | 0.824 | O 85% |
| 70 | 9.54 to 9.92 | 1.29 | 0.21 | 0.822 | O 84% |
| 71 | 9.61 to 10.08 | 1.20 | 0.21 | 0.818 | O 79% |
| 72 | 9.71 to 10.12 | 1.20 | 0.19 | 0.815 | O 77% |
| 73 | 9.84 to 10.21 | 1.18 | 0.19 | 0.811 | O 75% |
| 74 | 10.03 to 10.38 | 1.29 | 0.25 | 0.805 | O 84% |
| 75 | 10.09 to 10.48 | 1.33 | 0.22 | 0.802 | O 82% |
| 76 | 10.19 to 10.57 | 1.22 | 0.14 | 0.798 | O 75% |
| 77 | 10.34 to 10.73 | 1.31 | 0.20 | 0.793 | O 78% |
| 78 | 10.46 to 10.83 | 1.27 | 0.19 | 0.790 | O 80% |
| 79 | 10.53 to 10.91 | 1.27 | 0.15 | 0.785 | O 79% |
| 80 | 10.76 to 11.08 | 1.24 | 0.18 | 0.779 | O 79% |
| 81 | 10.89 to 11.25 | 1.23 | 0.21 | 0.775 | O 84% |
| 82 | 10.93 to 11.44 | 1.22 | 0.17 | 0.771 | O 83% |
| 83 | 11.03 to 11.60 | 1.18 | 0.12 | 0.765 | O 82% |
| 84 | 11.15 to 11.75 | 1.20 | 0.11 | 0.761 | O 81% |
| 85 | 11.26 to 11.80 | 1.23 | 0.13 | 0.756 | O 83% |
| 86 | 11.39 to 11.94 | 1.22 | 0.12 | 0.751 | O 81% |
| 87 | 11.42 to 12.17 | 1.24 | 0.12 | 0.747 | O 83% |
| 88 | 11.62 to 12.19 | 1.27 | 0.14 | 0.743 | O 82% |
| 89 | 11.77 to 12.47 | 1.32 | 0.14 | 0.738 | O 86% |
| 90 | 11.95 to 12.54 | 1.37 | 0.17 | 0.734 | O 87% |
| 91 | 12.04 to 12.65 | 1.47 | 0.19 | 0.727 | O 87% |
| 92 | 12.22 to 12.82 | 1.38 | 0.13 | 0.720 | O 89% |
| 93 | 12.57 to 12.91 | 1.44 | 0.10 | 0.714 | O 88% |
| 94 | 12.63 to 13.07 | 1.37 | 0.12 | 0.709 | O 89% |
| 95 | 12.80 to 13.26 | 1.20 | 0.14 | 0.703 | O 89% |
| 96 | 12.95 to 13.35 | 1.19 | 0.13 | 0.700 | O 91% |
| 97 | 13.17 to 13.53 | 1.16 | 0.09 | 0.693 | O 90% |
| 98 | 13.21 to 13.67 | 1.17 | 0.12 | 0.689 | O 89% |
| 99 | 13.33 to 13.98 | 1.30 | 0.14 | 0.682 | O 93% |
| 100 | 13.38 to 14.15 | 1.19 | 0.06 | 0.672 | O 93% |
| 101 | 13.84 to 14.29 | 1.10 | 0.11 | 0.666 | O 91% |
| 102 | 13.90 to 14.48 | 1.14 | 0.11 | 0.661 | O 94% |
| 103 | 14.25 to 14.58 | 1.07 | 0.16 | 0.654 | O 94% |
| 104 | 14.35 to 14.69 | 1.06 | 0.11 | 0.648 | O 94% |
| 105 | 14.59 to 14.95 | 0.87 | 0.11 | 0.643 | O 96% |
| 106 | 14.60 to 15.03 | 0.89 | 0.10 | 0.640 | O 96% |
| 107 | 14.67 to 15.17 | 0.88 | 0.11 | 0.634 | O 96% |
| 108 | 14.68 to 15.30 | 0.93 | 0.17 | 0.630 | O 96% |
| 109 | 14.96 to 15.53 | 1.20 | 0.08 | 0.624 | O 92% |
| 110 | 15.00 to 15.69 | 1.14 | 0.05 | 0.618 | O 92% |
| 111 | 15.78 to 16.54 | 1.22 | 0.02 | 0.590 | O 90% |
| 112 | 16.37 to 16.77 | 1.18 | 0.05 | 0.573 | O 89% |
| 113 | 16.67 to 16.92 | 1.18 | 0.07 | 0.566 | O 91% |
| 114 | 16.80 to 17.16 | 1.20 | 0.06 | 0.560 | O 90% |
| 115 | 16.90 to 17.46 | 1.21 | 0.06 | 0.553 | O 89% |
| 116 | 17.16 to 17.66 | 1.09 | 0.11 | 0.547 | O 91% |
| 117 | 17.40 to 17.99 | 1.05 | 0.10 | 0.533 | O 91% |
| 118 | 17.48 to 18.25 | 1.08 | 0.07 | 0.524 | O 92% |
| 119 | 17.89 to 18.48 | 1.17 | 0.04 | 0.514 | O 92% |
| 120 | 17.94 to 18.59 | 1.18 | 0.04 | 0.510 | O 92% |
| 121 | 18.43 to 18.72 | 1.14 | 0.03 | 0.502 | O 93% |
| 122 | 18.49 to 18.82 | 1.14 | 0.03 | 0.500 | O 93% |
| 123 | 18.63 to 18.95 | 1.19 | 0.04 | 0.494 | O 93% |
| 124 | 18.87 to 19.12 | 1.25 | 0.06 | 0.488 | O 93% |
| 125 | 19.01 to 19.44 | 1.17 | 0.04 | 0.479 | O 91% |
| 126 | 19.14 to 19.64 | 1.08 | 0.07 | 0.473 | O 90% |
| 127 | 19.30 to 20.04 | 1.06 | 0.11 | 0.464 | O 90% |
| 128 | 19.35 to 20.10 | 1.06 | 0.08 | 0.458 | O 89% |
| 129 | 19.79 to 20.80 | 1.00 | 0.03 | 0.444 | O 89% |
| 130 | 20.06 to 21.19 | 0.99 | 0.03 | 0.435 | O 88% |
| 131 | 20.24 to 21.37 | 0.93 | 0.05 | 0.424 | O 88% |
| 132 | 20.57 to 21.83 | 1.00 | 0.10 | 0.415 | O 89% |
| 133 | 20.76 to 21.96 | 0.96 | 0.09 | 0.406 | O 89% |
| 134 | 21.59 to 23.47 | 0.83 | 0.05 | 0.379 | O 88% |
| 135 | 21.88 to 23.70 | 0.79 | 0.08 | 0.365 | O 90% |
| 136 | 22.45 to 23.82 | 0.83 | 0.08 | 0.351 | O 92% |
| 137 | 23.67 to 24.02 | 0.70 | 0.03 | 0.336 | O 95% |
| 138 | 23.79 to 24.13 | 0.67 | 0.03 | 0.333 | O 95% |
| 139 | 23.87 to 24.26 | 0.70 | 0.03 | 0.330 | O 94% |
| 140 | 24.02 to 25.01 | 0.69 | 0.04 | 0.322 | O 93% |
| 141 | 24.06 to 25.07 | 0.75 | 0.09 | 0.318 | O 93% |
| 142 | 24.15 to 25.24 | 0.75 | 0.04 | 0.314 | O 93% |
| 143 | 24.66 to 25.58 | 0.98 | 0.09 | 0.303 | O 93% |
| 144 | 25.00 to 26.11 | 1.05 | 0.05 | 0.295 | O 92% |

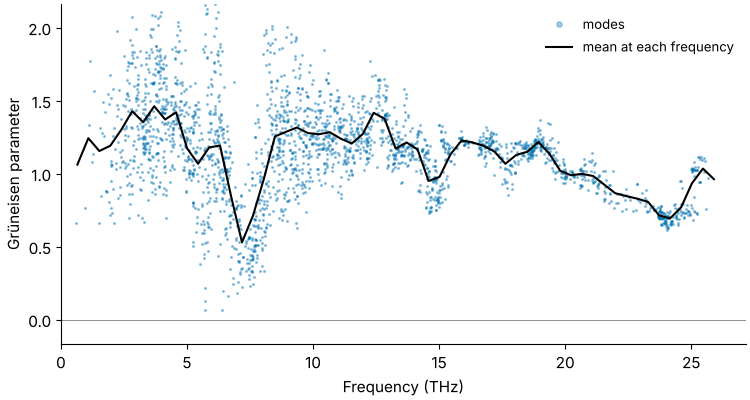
The volume Grüneisen parameters of 2,500 modes of S5 picked at random from the mesh, of which 8 lie outside the plot. A positive one softens as the crystal swells. Modes with a negative one hold 0.0% of the heat capacity at 300 K.

#### Expansion to first order

Warming at a fixed cell builds up a thermal pressure, positive in compression, whose slope with temperature is Σ c·γᵢ/V over the modes, where c is a mode's heat capacity. Letting the cell yield turns that into α = S·Σ c·γ/V. At 300 K, Cv = 2.2571 k per atom and V = 12.189 Å³ per atom, so Cv/V = 2.5566 MPa/K.

| Direction | γ, weighted by heat capacity | Thermal pressure's slope (MPa/K) | α (10⁻⁶/K) |
| --- | --- | --- | --- |
| xx | 1.140 | 2.915 | 3.53 |
| yy | 1.147 | 2.932 | 8.09 |
| zz | 1.235 | 3.158 | 6.56 |
| yz | 0.000 | 0.000 | 0.00 |
| xz | 0.000 | −0.001 | −0.19 |
| xy | 0.000 | 0.000 | 0.00 |

The first three add up to a volume coefficient of 18.2×10⁻⁶/K, and the shears are engineering strains. The tensor's principal values are 3.5, 6.6, 8.1×10⁻⁶/K. Zero-point motion alone swells the static cell by 0.59% in volume. The heat capacity at constant pressure adds T·V·α·C·α, which is 0.0145 k per atom at 300 K.

| T (K) | γ = αBV/Cv | α along a (10⁻⁶/K) | along b | along c | α volume | Volume over the static one (%) | Cp (J/(K mol of atoms)) |
| --- | --- | --- | --- | --- | --- | --- | --- |
| 30 | 1.391 | 0.06 | 0.61 | 0.13 | 0.80 | 0.592 | 0.695 |
| 40 | 1.382 | 0.15 | 1.20 | 0.29 | 1.66 | 0.593 | 1.452 |
| 50 | 1.354 | 0.30 | 1.82 | 0.50 | 2.63 | 0.595 | 2.348 |
| 75 | 1.288 | 0.72 | 3.18 | 1.20 | 5.11 | 0.605 | 4.807 |
| 100 | 1.250 | 1.14 | 4.28 | 2.05 | 7.48 | 0.621 | 7.250 |
| 125 | 1.229 | 1.54 | 5.16 | 2.92 | 9.63 | 0.642 | 9.497 |
| 150 | 1.215 | 1.91 | 5.88 | 3.72 | 11.51 | 0.669 | 11.492 |
| 200 | 1.195 | 2.56 | 6.93 | 5.01 | 14.50 | 0.734 | 14.735 |
| 250 | 1.182 | 3.10 | 7.62 | 5.92 | 16.64 | 0.812 | 17.130 |
| 300 | 1.172 | 3.53 | 8.09 | 6.56 | 18.17 | 0.899 | 18.887 |
| 350 | 1.165 | 3.85 | 8.42 | 7.01 | 19.28 | 0.993 | 20.184 |
| 400 | 1.160 | 4.10 | 8.65 | 7.33 | 20.09 | 1.092 | 21.157 |
| 450 | 1.156 | 4.30 | 8.83 | 7.57 | 20.69 | 1.194 | 21.901 |
| 500 | 1.153 | 4.45 | 8.96 | 7.75 | 21.16 | 1.298 | 22.480 |
| 600 | 1.149 | 4.66 | 9.14 | 7.99 | 21.80 | 1.513 | 23.311 |
| 700 | 1.147 | 4.80 | 9.26 | 8.15 | 22.21 | 1.734 | 23.872 |
| 800 | 1.145 | 4.90 | 9.34 | 8.25 | 22.49 | 1.957 | 24.274 |
| 900 | 1.144 | 4.96 | 9.39 | 8.32 | 22.68 | 2.183 | 24.578 |
| 1000 | 1.143 | 5.01 | 9.43 | 8.38 | 22.83 | 2.411 | 24.819 |

Under 30 K the mesh is too coarse for the few modes that count.

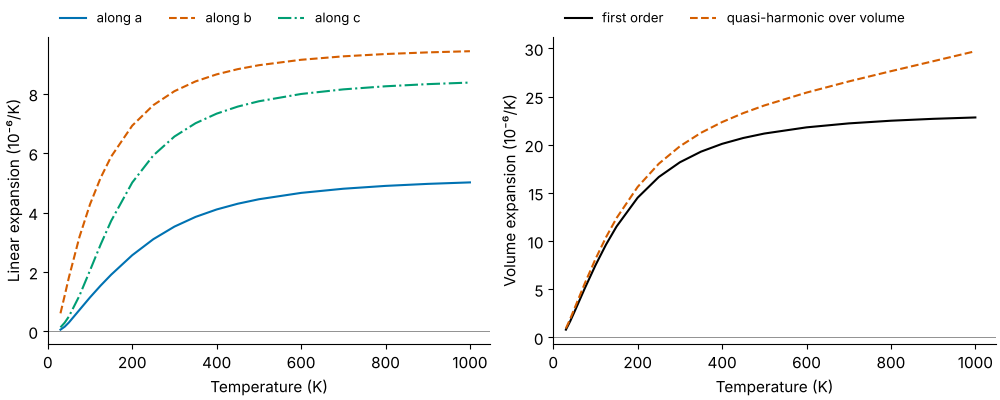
The coefficients of thermal expansion of S5, along the conventional cell's axes to first order (left) and of its volume (right). The quasi-harmonic curve ends where its least free energy leaves the volumes in the fit, or at 1,000 K.

#### The quasi-harmonic approximation over volume

At each of these volumes the cell's shape and the atoms were relaxed in the static potential, and the phonons were calculated again. Energies are in meV per atom, the static one being measured from the static minimum.

| Change (%) | Volume (Å³/atom) | Static energy | Static pressure (GPa) | Lowest mode (THz) | Mean (THz) | Phonons' free energy at 0 K | 300 K | 600 K | 900 K | In the fit |
| --- | --- | --- | --- | --- | --- | --- | --- | --- | --- | --- |
| −3.5 | 11.762 | 8.21 | 6.356 | 0.50 | 11.650 | 72.27 | 48.38 | −30.98 | −146.74 | yes |
| −2.0 | 11.945 | 2.61 | 3.490 | 0.50 | 11.464 | 71.12 | 46.73 | −33.68 | −150.62 | yes |
| −1.0 | 12.067 | 0.64 | 1.696 | 0.50 | 11.340 | 70.35 | 45.59 | −35.58 | −153.35 | yes |
| 0.0 | 12.189 | 0.00 | 0.000 | 0.49 | 11.219 | 69.60 | 44.46 | −37.48 | −156.10 | yes |
| 1.0 | 12.311 | 0.62 | −1.603 | 0.49 | 11.101 | 68.87 | 43.34 | −39.38 | −158.83 | yes |
| 2.0 | 12.433 | 2.42 | −3.117 | 0.48 | 10.985 | 68.15 | 42.21 | −41.30 | −161.61 | yes |
| 3.5 | 12.616 | 7.20 | −5.217 | 0.46 | 10.815 | 67.09 | 40.49 | −44.25 | −165.89 | yes |
| 5.0 | 12.798 | 14.25 | −7.115 | 0.45 | 10.651 | 66.07 | 38.74 | −47.29 | −170.31 | yes |
| 7.0 | 13.042 | 26.81 | −9.334 | 0.42 | 10.441 | 64.77 | 36.39 | −51.45 | −176.38 | yes |
| 9.5 | 13.347 | 46.81 | −11.605 | 0.36 | 10.198 | 63.26 | 33.36 | −56.89 | −184.37 | yes |

The static energy is fitted by a third-order Birch–Murnaghan curve, which gives the calculated pressures within 0.12 GPa, and the phonons' free energy by a parabola, which misses it at 300 K by at most 0.022 meV per atom. Their sum F is least at the equilibrium volume. There B = V·∂²F/∂V², α = (∂s/∂V)/B with s the entropy, and Cp = Cv + T·V·B·α².

| T (K) | Volume (Å³/atom) | B (GPa) | α volume (10⁻⁶/K) | The same to first order | Cp (J/(K mol of atoms)) |
| --- | --- | --- | --- | --- | --- |
| 0 | 12.2591 | 162.1 | 0.0 | 0.0 | 0.000 |
| 50 | 12.2599 | 161.9 | 3.0 | 2.6 | 2.381 |
| 75 | 12.2611 | 161.6 | 5.6 | 5.1 | 4.861 |
| 100 | 12.2630 | 161.1 | 8.1 | 7.5 | 7.319 |
| 125 | 12.2658 | 160.6 | 10.4 | 9.6 | 9.577 |
| 150 | 12.2694 | 160.0 | 12.4 | 11.5 | 11.580 |
| 200 | 12.2781 | 158.7 | 15.6 | 14.5 | 14.831 |
| 250 | 12.2884 | 157.4 | 18.0 | 16.6 | 17.229 |
| 300 | 12.3003 | 156.0 | 19.8 | 18.2 | 18.988 |
| 350 | 12.3130 | 154.5 | 21.2 | 19.3 | 20.287 |
| 400 | 12.3260 | 153.1 | 22.3 | 20.1 | 21.262 |
| 450 | 12.3403 | 151.6 | 23.3 | 20.7 | 22.011 |
| 500 | 12.3549 | 150.1 | 24.1 | 21.2 | 22.596 |
| 600 | 12.3855 | 147.0 | 25.4 | 21.8 | 23.446 |
| 700 | 12.4179 | 143.9 | 26.6 | 22.2 | 24.034 |
| 800 | 12.4516 | 140.8 | 27.6 | 22.5 | 24.472 |
| 900 | 12.4865 | 137.6 | 28.7 | 22.7 | 24.821 |
| 1000 | 12.5229 | 134.3 | 29.7 | 22.8 | 25.116 |

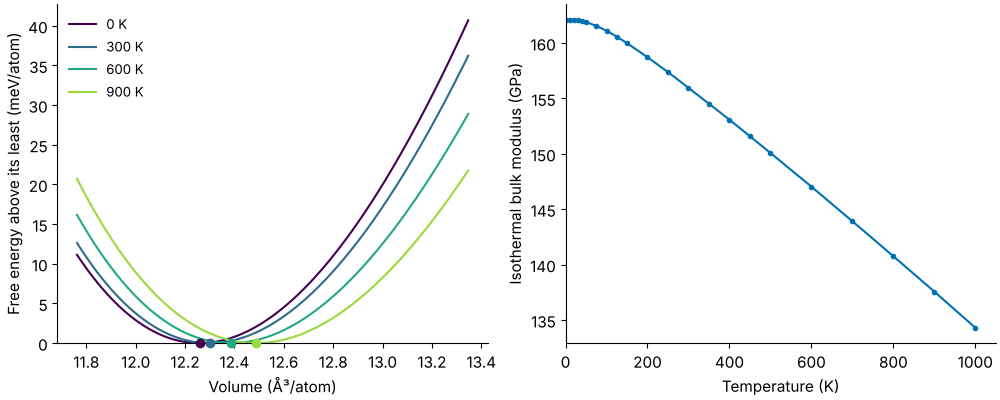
The fitted quasi-harmonic free energy of S5 against volume, each curve measured from its own lowest value, with a dot on each minimum that lies inside the range (left). The bulk modulus is the curvature at the minimum (right).

#### Error bars

The first-order calculation was repeated with a supercell of 384 atoms, a mesh of 8×8×2 and strains of ±1.0%. Its lowest mode is 0.47 THz. At 300 K the two runs give the following.

| Run | α along a (10⁻⁶/K) | along b | along c | α volume | γ = αBV/Cv | Static B (GPa) | Cp (J/(K mol of atoms)) | Entropy (J/(K mol of atoms)) |
| --- | --- | --- | --- | --- | --- | --- | --- | --- |
| Main | 3.53 | 8.09 | 6.56 | 18.17 | 1.17 | 164.93 | 18.89 | 18.41 |
| Repeated | 3.52 | 8.14 | 6.60 | 18.26 | 1.18 | 165.02 | 18.89 | 18.43 |

The fit over volume was repeated without an outer volume.

| Fit | B (GPa) | α volume (10⁻⁶/K) |
| --- | --- | --- |
| All volumes | 155.96 | 19.83 |
| Without the smallest | 157.17 | 19.61 |
| Without the largest | 156.03 | 19.83 |

| Value | Source | Arithmetic | Change |
| --- | --- | --- | --- |
| Volume expansion, first order (10⁻⁶/K) | supercell, mesh and strain | 18.26 − 18.17 | 0.09 |
| Volume expansion, first order (10⁻⁶/K) | the two theories | 19.83 − 18.17 | 1.66 |
| Volume expansion, quasi-harmonic over volume (10⁻⁶/K) | the two theories | 18.17 − 19.83 | −1.66 |
| Volume expansion, quasi-harmonic over volume (10⁻⁶/K) | the fit's range | 19.61 − 19.83 | −0.22 |
| Grüneisen parameter, αBV/Cv | supercell, mesh and strain | 1.18 − 1.17 | 0.01 |
| Grüneisen parameter, αBV/Cv | the two theories | 1.66 × 0.0645, which is BV/Cv in 10⁶ K | 0.11 |
| Cp (J/(K mol of atoms)) | supercell, mesh and strain | 18.89 − 18.89 | 0.00 |
| Cp (J/(K mol of atoms)) | the expansion's bar | 2 × 1.66/18.17 × 0.12, which is Cp − Cv | 0.02 |
| Vibrational entropy (J/(K mol of atoms)) | supercell, mesh and strain | 18.43 − 18.41 | 0.02 |
| Static bulk modulus (GPa) | supercell, mesh and strain | 165.02 − 164.93 | 0.09 |
| Bulk modulus, quasi-harmonic over volume (GPa) | the fit's range | 157.17 − 155.96 | 1.21 |

A value's bar is the root of the sum of the squares of its changes, and at least one in the last place that is printed.

### The polymorph's values

| At 300 K | Value | Error bar | The bar covers |
| --- | --- | --- | --- |
| Volume expansion, first order (10⁻⁶/K) | 18.2 | ±1.7 | supercell, mesh and strain; the two theories |
| Volume expansion, quasi-harmonic over volume (10⁻⁶/K) | 19.8 | ±1.7 | the two theories; the fit's range |
| Grüneisen parameter, αBV/Cv | 1.17 | ±0.11 | supercell, mesh and strain; the two theories |
| Cp (J/(K mol of atoms)) | 18.89 | ±0.02 | supercell, mesh and strain; the expansion's bar |
| Vibrational entropy (J/(K mol of atoms)) | 18.41 | ±0.02 | supercell, mesh and strain |
| Static bulk modulus (GPa) | 164.9 | ±0.1 | supercell, mesh and strain |
| Bulk modulus, quasi-harmonic over volume (GPa) | 156.0 | ±1.2 | the fit's range |
| Cp (J/(g K)) | 0.399 | ±0.001 | supercell, mesh and strain; the expansion's bar |
| Debye temperature of the hot limit, from the mean square frequency (K) | 795 | not calculated | nothing |

The linear expansion of S5 at 300 K, to first order and in 10⁻⁶/K, is:

| Run | Along a | Along b | Along c | Least principal value | Middle | Greatest |
| --- | --- | --- | --- | --- | --- | --- |
| Main | 3.5 | 8.1 | 6.6 | 3.5 | 6.6 | 8.1 |
| Repeated with other settings | 3.5 | 8.1 | 6.6 | 3.5 | 6.6 | 8.1 |

No bar covers anharmonicity beyond the quasi-harmonic level or the functional's error. The potential has no spins, so magnetic order, its heat capacity and its coupling to the lattice are left out. No separate long-range electric term is added to the phonons, so the splitting of longitudinal from transverse optical modes is missing at Γ and rough near it. Values above room temperature assume that the phase survives. The electrons' heat capacity is left out.

## Inelastic neutron scattering of polymorph S5

The phonons here are calculated in the learned interatomic potential that was used for the structure search.

A neutron that creates a phonon loses that phonon's energy, so the scattering at each momentum transfer Q maps the spectrum. For one mode of angular frequency ω and eigenvector e, the strength is |Σ b·exp(−Q·U·Q/2)·(Q·e)/√m|²·(n + 1)·ħ/(2ω). Σ runs over the primitive cell's N atoms, b is the natural element's coherent scattering length in pymatgen's table, U the atom's mean square displacement, m its mass and n the mode's occupation. The dynamical matrix is taken at Q with the atoms' positions in its phases, so e already holds the phase factor through which the atoms interfere. S(Q, E) is the sum of the strengths in an energy bin, averaged over the directions of Q, and divided by N and by the bin's width. Modes under 0.1 THz are left out.

### Polymorph S5

The phonons are the learned potential's, from a supercell of 576 atoms. In each of 40 shells of Q, 0.25 1/Å thick, 100 vectors were drawn at random. The table gives S(Q, E) in thousandths of fm² per meV and atom, averaged over ranges of Q in 1/Å. Empty rows are skipped. Below the optical modes the scattering comes from few of the vectors, and is the least sure. Warming fills the low modes, but its thermal factor also weakens every one-phonon line, so the warm spectrum can lie under the cold one at high energies.

| Energy (meV) | 20 K, Q 0 to 2 | 20 K, Q 2 to 4 | 20 K, Q 4 to 6 | 20 K, Q 6 to 8 | 20 K, Q 8 to 10 | 300 K, Q 2 to 10 |
| --- | --- | --- | --- | --- | --- | --- |
| 0.0 to 2.6 | 0.1 | 2.3 | 1.4 | 7.3 | 4.3 | 31.5 |
| 2.6 to 5.2 | 0.1 | 5.1 | 4.0 | 12.8 | 25.0 | 63.7 |
| 5.2 to 7.8 | 0.2 | 5.5 | 8.7 | 17.4 | 35.2 | 61.9 |
| 7.8 to 10.4 | 0.5 | 9.0 | 20.8 | 36.2 | 60.0 | 89.4 |
| 10.4 to 13.1 | 0.8 | 11.8 | 28.9 | 55.4 | 80.7 | 103.4 |
| 13.1 to 15.7 | 1.0 | 15.9 | 40.1 | 72.6 | 111.2 | 120.4 |
| 15.7 to 18.3 | 1.0 | 11.3 | 27.9 | 54.7 | 82.6 | 78.2 |
| 18.3 to 20.9 | 1.1 | 11.1 | 28.1 | 59.8 | 80.7 | 71.8 |
| 20.9 to 23.5 | 1.0 | 11.3 | 30.7 | 58.5 | 88.6 | 68.6 |
| 23.5 to 26.1 | 1.6 | 15.8 | 45.4 | 82.9 | 118.8 | 88.5 |
| 26.1 to 28.7 | 1.3 | 11.9 | 31.9 | 59.9 | 81.0 | 59.1 |
| 28.7 to 31.3 | 0.9 | 9.9 | 27.3 | 48.6 | 72.5 | 47.5 |
| 31.3 to 34.0 | 1.6 | 17.2 | 45.5 | 83.2 | 121.4 | 77.4 |
| 34.0 to 36.6 | 1.4 | 15.3 | 41.9 | 73.2 | 113.3 | 68.4 |
| 36.6 to 39.2 | 1.2 | 13.2 | 34.2 | 63.4 | 90.2 | 55.0 |
| 39.2 to 41.8 | 1.4 | 13.3 | 33.8 | 60.6 | 88.2 | 52.6 |
| 41.8 to 44.4 | 1.3 | 11.1 | 28.5 | 52.8 | 73.7 | 43.4 |
| 44.4 to 47.0 | 1.1 | 9.3 | 22.7 | 43.1 | 62.8 | 35.2 |
| 47.0 to 49.6 | 1.2 | 9.2 | 22.4 | 40.3 | 60.8 | 33.3 |
| 49.6 to 52.2 | 1.2 | 7.6 | 18.3 | 33.9 | 51.1 | 27.4 |
| 52.2 to 54.9 | 1.4 | 8.7 | 21.4 | 37.4 | 55.9 | 30.1 |
| 54.9 to 57.5 | 1.1 | 6.2 | 15.6 | 28.4 | 43.1 | 22.5 |
| 57.5 to 60.1 | 1.2 | 6.0 | 15.3 | 29.3 | 43.6 | 22.6 |
| 60.1 to 62.7 | 1.8 | 8.0 | 20.3 | 37.2 | 59.8 | 29.7 |
| 62.7 to 65.3 | 0.7 | 3.2 | 7.8 | 14.6 | 21.2 | 11.1 |
| 65.3 to 67.9 | 0.2 | 1.3 | 3.5 | 5.5 | 9.8 | 4.8 |
| 67.9 to 70.5 | 0.6 | 4.6 | 12.2 | 21.4 | 34.0 | 16.9 |
| 70.5 to 73.1 | 0.5 | 3.3 | 9.4 | 15.8 | 25.0 | 12.4 |
| 73.1 to 75.8 | 0.5 | 3.0 | 8.4 | 14.9 | 24.4 | 11.7 |
| 75.8 to 78.4 | 1.0 | 5.5 | 14.7 | 27.6 | 42.3 | 20.7 |
| 78.4 to 81.0 | 0.7 | 3.4 | 9.4 | 17.4 | 27.4 | 13.1 |
| 81.0 to 83.6 | 0.5 | 2.7 | 7.2 | 13.4 | 20.2 | 9.8 |
| 83.6 to 86.2 | 0.4 | 2.1 | 5.4 | 9.6 | 15.6 | 7.4 |
| 86.2 to 88.8 | 0.4 | 1.9 | 5.4 | 8.8 | 14.4 | 6.8 |
| 88.8 to 91.4 | 0.3 | 1.4 | 4.0 | 7.3 | 10.5 | 5.1 |
| 91.4 to 94.0 | 0.2 | 0.9 | 2.5 | 4.2 | 6.1 | 3.0 |
| 94.0 to 96.6 | 0.2 | 0.8 | 2.2 | 3.8 | 6.1 | 2.8 |
| 96.6 to 99.3 | 0.9 | 3.2 | 7.5 | 13.5 | 22.6 | 10.2 |
| 99.3 to 101.9 | 0.7 | 3.1 | 8.3 | 14.7 | 21.1 | 10.4 |
| 101.9 to 104.5 | 0.5 | 2.0 | 5.0 | 8.9 | 14.4 | 6.7 |
| 104.5 to 107.1 | 0.2 | 0.7 | 1.8 | 3.1 | 5.4 | 2.4 |
| 107.1 to 109.7 | 0.0 | 0.0 | 0.1 | 0.1 | 0.2 | 0.1 |

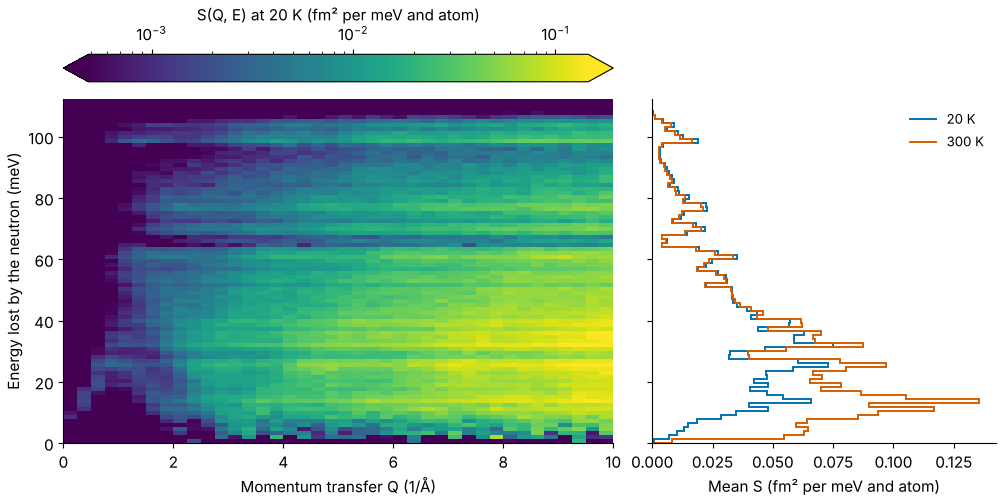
The coherent one-phonon scattering by a powder of S5 at 20 K (left, on a logarithmic scale), and its mean over Q from 2 to 10 1/Å at two temperatures (right). The speckle comes from sampling 100 vectors in each shell of Q.

These are the peaks of the mean spectrum at 20 K. A peak is a bin, 1.31 meV wide, that stands over three combined standard errors above the dip between it and any higher one. The search starts after the first bin that lies wholly above 0.1 THz, and at most the ten highest are listed.

| Energy (meV) | THz | S (fm² per meV and atom) | Standard error of S over ten batches of directions |
| --- | --- | --- | --- |
| 11.1 | 2.68 | 0.0482 | ±0.0012 |
| 13.7 | 3.32 | 0.0656 | ±0.0012 |
| 18.9 | 4.58 | 0.0478 | ±0.0005 |
| 25.5 | 6.16 | 0.0730 | ±0.0008 |
| 32.0 | 7.74 | 0.0750 | ±0.0009 |
| 35.9 | 8.68 | 0.0630 | ±0.0008 |
| 39.8 | 9.63 | 0.0570 | ±0.0006 |
| 52.9 | 12.79 | 0.0311 | ±0.0009 |
| 60.7 | 14.68 | 0.0353 | ±0.0006 |
| 76.4 | 18.47 | 0.0228 | ±0.0005 |

### Limits

The bars cover the sampling alone. Incoherent scattering, absorption, scattering by several phonons and the modes' widths are left out, as is which Q and E an instrument can reach. No separate long-range electric term is added to the phonons, so the splitting of longitudinal from transverse optical modes is missing at Γ and rough near it. Neutrons are strongly absorbed by natural Eu, and that absorption is left out. The potential has no spins, and magnetic scattering is left out. The scattering length of Eu is complex and depends on energy, and one real number is used for it.

## Powder patterns and thermal motion of polymorph S5

DFT here is VASP in r²SCAN+rVV10.

The phonons here are calculated in the learned interatomic potential that was used for the structure search.

A powder pattern is how a laboratory would recognise the phase. The lines' places follow from the cell by Bragg's law, λ = 2d sin θ, and their strengths from the structure factor F = Σ f·exp(−2π² g·U·g)·exp(2πi g·r), summed over the atoms. Here g is the reciprocal vector of length 1/d, r an atom's place, U its tensor of mean square displacements, and f its scattering strength. For X-rays f starts at the atomic number and falls with sin θ/λ, and for neutrons it's a fixed length, which doesn't grow with the atomic number. Both come from standard tables for neutral, natural atoms. The wavelength is set to λ = 1.5406 Å (copper Kα₁) throughout.

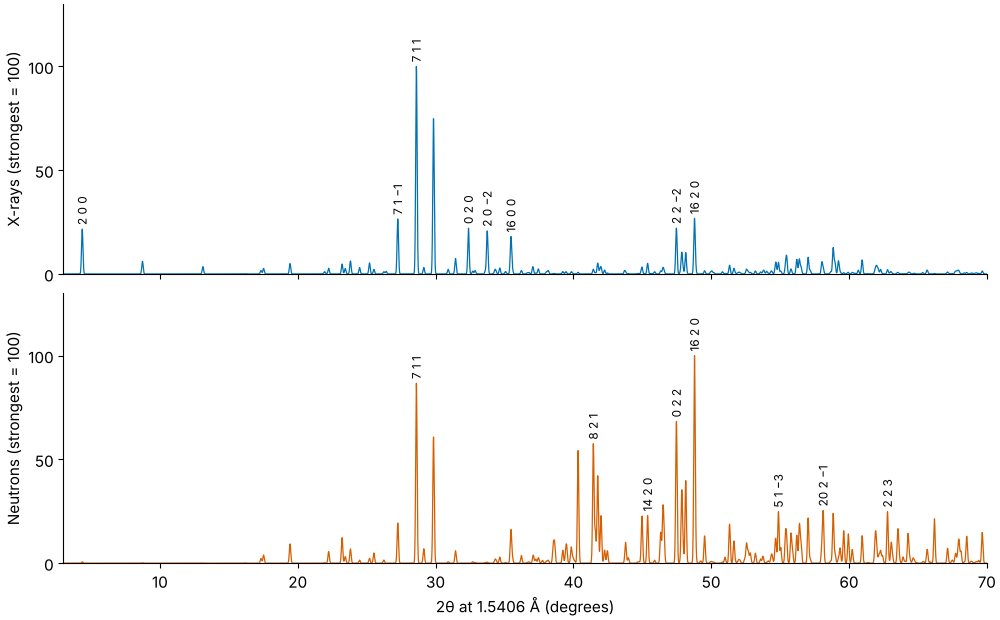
The calculated powder pattern of S5, for X-rays (top) and neutrons (bottom). Lines are given a full width of 0.12°, and some strong peaks are labelled, in the conventional cell of S5, by the reflection that adds the most at their top.

### Polymorph S5

DFT's static cell, in Cc, has a = 40.469, b = 5.505 and c = 5.301 Å, with α = 90.0°, β = 94.1° and γ = 90.0°. The thermal strain comes from the learned potential's phonons in twelve strained cells. To first order it is the elastic compliance times Σ E·γ/V, where E is a mode's energy with its zero-point part, γ its Grüneisen tensor and V the volume. At 300 K that gives 0.23%, 0.34% and 0.33% along a, b and c. The cell then has a = 40.560, b = 5.524 and c = 5.318 Å, with α = 90.0°, β = 94.1° and γ = 90.0°, which is 0.9% larger in volume. The fractional coordinates are left as DFT's.

#### Thermal motion

An atom of mass m has U = Σ E·e·e*/(m·ω²), averaged over the mesh's wave vectors and summed over the branches, where E is a mode's energy with its zero-point part and e the atom's part of its eigenvector. These come from the learned potential's harmonic phonons, on a mesh of 12×10×2. A finite mesh misses a little of the longest waves' motion. At 300 K the distinct sites have the following, in Å², with B = 8π²U for the mean.

| Element and Wyckoff letter | x | y | z | Least U | Middle | Greatest | Mean U | B |
| --- | --- | --- | --- | --- | --- | --- | --- | --- |
| O a | 0.6210 | 0.5802 | 0.0841 | 0.0042 | 0.0058 | 0.0097 | 0.0066 | 0.52 |
| O a | 0.6828 | 0.4203 | 0.8796 | 0.0042 | 0.0057 | 0.0098 | 0.0066 | 0.52 |
| O a | 0.8098 | 0.5585 | 0.5651 | 0.0039 | 0.0055 | 0.0065 | 0.0053 | 0.42 |
| O a | 0.7506 | 0.4418 | 0.5303 | 0.0040 | 0.0055 | 0.0068 | 0.0054 | 0.43 |
| O a | 0.6815 | 0.0585 | 0.4938 | 0.0040 | 0.0055 | 0.0067 | 0.0054 | 0.43 |
| O a | 0.6224 | 0.9418 | 0.4669 | 0.0040 | 0.0054 | 0.0066 | 0.0053 | 0.42 |
| O a | 0.7493 | 0.0796 | 0.9148 | 0.0042 | 0.0058 | 0.0098 | 0.0066 | 0.52 |
| O a | 0.8113 | 0.9191 | 0.1844 | 0.0042 | 0.0058 | 0.0096 | 0.0066 | 0.52 |
| O a | 0.8777 | 0.5877 | 0.2287 | 0.0043 | 0.0061 | 0.0098 | 0.0067 | 0.53 |
| O a | 0.9352 | 0.8836 | 0.0424 | 0.0038 | 0.0044 | 0.0092 | 0.0058 | 0.46 |
| O a | 0.5535 | 0.5615 | 0.4273 | 0.0037 | 0.0045 | 0.0062 | 0.0048 | 0.38 |
| O a | 0.5004 | 0.3632 | 0.2940 | 0.0036 | 0.0048 | 0.0085 | 0.0057 | 0.45 |
| O a | 0.9441 | 0.6056 | 0.4284 | 0.0034 | 0.0054 | 0.0082 | 0.0057 | 0.45 |
| O a | 0.8802 | 0.9389 | 0.6059 | 0.0038 | 0.0044 | 0.0069 | 0.0051 | 0.40 |
| O a | 0.9935 | 0.6304 | 0.8068 | 0.0035 | 0.0052 | 0.0083 | 0.0057 | 0.45 |
| O a | 0.5552 | 0.9149 | 0.0601 | 0.0043 | 0.0060 | 0.0087 | 0.0063 | 0.50 |
| Cr a | 0.9693 | 0.3571 | 0.6239 | 0.0030 | 0.0033 | 0.0037 | 0.0033 | 0.26 |
| Nb a | 0.7799 | 0.7064 | 0.2981 | 0.0029 | 0.0034 | 0.0036 | 0.0033 | 0.26 |
| Nb a | 0.6521 | 0.7946 | 0.2309 | 0.0029 | 0.0033 | 0.0036 | 0.0033 | 0.26 |
| Nb a | 0.5248 | 0.6849 | 0.1305 | 0.0029 | 0.0032 | 0.0039 | 0.0033 | 0.26 |
| Nb a | 0.9082 | 0.8194 | 0.3361 | 0.0029 | 0.0031 | 0.0041 | 0.0034 | 0.26 |
| Eu a | 0.7159 | 0.7499 | 0.7186 | 0.0034 | 0.0037 | 0.0044 | 0.0038 | 0.30 |
| Eu a | 0.8437 | 0.2531 | 0.3789 | 0.0033 | 0.0037 | 0.0047 | 0.0039 | 0.31 |
| Eu a | 0.5886 | 0.2488 | 0.2435 | 0.0033 | 0.0037 | 0.0046 | 0.0038 | 0.30 |

| T (K) | Mean U of O | Mean U of Cr | Mean U of Nb | Mean U of Eu |
| --- | --- | --- | --- | --- |
| 0 | 0.0030 | 0.0013 | 0.0010 | 0.0009 |
| 100 | 0.0034 | 0.0016 | 0.0014 | 0.0015 |
| 200 | 0.0045 | 0.0024 | 0.0023 | 0.0026 |
| 300 | 0.0058 | 0.0033 | 0.0033 | 0.0038 |
| 400 | 0.0074 | 0.0043 | 0.0043 | 0.0051 |
| 600 | 0.0105 | 0.0063 | 0.0064 | 0.0076 |
| 900 | 0.0155 | 0.0093 | 0.0095 | 0.0113 |

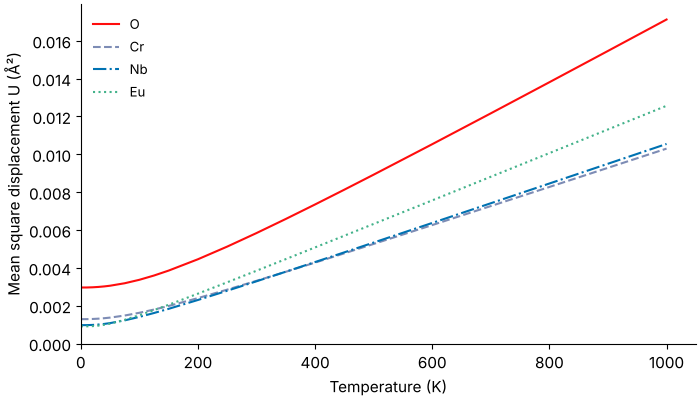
The harmonic mean square displacement along one direction in S5, averaged over directions and over each element's atoms. What remains at 0 K is zero-point motion.

#### The strongest X-ray line, worked through

For 7 1 1, d = 3.1174 Å, so 2θ = 28.61° and sin θ/λ = 0.1604 per Å. Each element's sum is over its atoms in the calculated cell of 48, and holds their phases and thermal factors.

| Element | f (electrons) | Sum, real part | Imaginary part |
| --- | --- | --- | --- |
| O | 6.30 | −0.263 | 0.146 |
| Cr | 19.65 | −0.840 | −1.307 |
| Nb | 34.32 | −7.149 | −0.613 |
| Eu | 54.51 | −5.404 | −1.484 |

Adding f times each sum gives |F| = 572.3 electrons. The line's strength is |F|² times the number of equivalent reflections, 4, times the Lorentz and polarisation factor (1 + cos²2θ)/(sin²θ·cos θ) = 29.9. Neutrons have the same form without the factor 1 + cos²2θ.

#### Lines

From 2θ = 3.1° to 70°, 173 distinct reflections reach 1% of the strongest for X-rays or for neutrons. These are the 150 strongest. Reflections that overlap are listed apart.

| h k l | d (Å) | 2θ (°) | Equivalents | X-ray F (electrons) | X-ray strength (strongest = 100) | Neutron F (fm) | Neutron strength (strongest = 100) |
| --- | --- | --- | --- | --- | --- | --- | --- |
| 2 0 0 | 20.2284 | 4.36 | 2 | 55.4 | 21.6 | 1.8 | 0.7 |
| 4 0 0 | 10.1142 | 8.74 | 2 | 59.0 | 6.1 | 2.2 | 0.2 |
| 6 0 0 | 6.7428 | 13.12 | 2 | 67.8 | 3.5 | 1.9 | 0.1 |
| 3 1 0 | 5.1117 | 17.33 | 4 | 43.2 | 1.6 | 9.5 | 2.4 |
| 8 0 0 | 5.0571 | 17.52 | 2 | 79.2 | 2.7 | 17.9 | 4.2 |
| 5 1 0 | 4.5621 | 19.44 | 4 | 85.5 | 5.0 | 21.6 | 9.9 |
| 7 1 0 | 3.9933 | 22.24 | 4 | 73.1 | 2.8 | 19.1 | 6.0 |
| 1 1 −1 | 3.8277 | 23.22 | 4 | 100.5 | 4.8 | 29.5 | 13.1 |
| 1 1 1 | 3.7909 | 23.45 | 4 | 75.2 | 2.6 | 15.1 | 3.4 |
| 3 1 −1 | 3.7316 | 23.83 | 4 | 117.7 | 6.2 | 22.6 | 7.3 |
| 3 1 1 | 3.6322 | 24.49 | 4 | 85.2 | 3.1 | 10.6 | 1.5 |
| 5 1 −1 | 3.5298 | 25.21 | 4 | 115.4 | 5.3 | 13.8 | 2.5 |
| 9 1 0 | 3.4866 | 25.53 | 4 | 75.5 | 2.2 | 20.4 | 5.2 |
| 5 1 1 | 3.3922 | 26.25 | 4 | 53.5 | 1.1 | 11.6 | 1.6 |
| 7 1 −1 | 3.2687 | 27.26 | 4 | 279.6 | 26.5 | 43.2 | 20.7 |
| 7 1 1 | 3.1174 | 28.61 | 4 | 572.3 | 100.0 | 95.9 | 92.9 |
| 11 1 0 | 3.0614 | 29.15 | 4 | 102.7 | 3.1 | 27.6 | 7.5 |
| 9 1 −1 | 2.9905 | 29.85 | 4 | 518.0 | 74.8 | 83.6 | 65.2 |
| 14 0 0 | 2.8898 | 30.92 | 2 | 130.0 | 2.2 | 12.9 | 0.7 |
| 9 1 1 | 2.8424 | 31.45 | 4 | 173.5 | 7.5 | 27.6 | 6.4 |
| 0 2 0 | 2.7619 | 32.39 | 2 | 434.1 | 22.0 | 0.2 | 0.0 |
| 11 1 −1 | 2.7224 | 32.87 | 4 | 84.2 | 1.6 | 7.1 | 0.4 |
| 2 0 −2 | 2.6544 | 33.74 | 2 | 333.2 | 11.9 | 6.9 | 0.2 |
| 0 0 2 | 2.6524 | 33.77 | 2 | 298.3 | 9.5 | 9.9 | 0.4 |
| 4 0 −2 | 2.6118 | 34.31 | 2 | 131.7 | 1.8 | 20.3 | 1.5 |
| 11 1 1 | 2.5859 | 34.66 | 4 | 119.4 | 2.9 | 21.1 | 3.1 |
| 6 0 −2 | 2.5305 | 35.44 | 2 | 104.8 | 1.1 | 30.5 | 3.1 |
| 16 0 0 | 2.5285 | 35.47 | 2 | 417.8 | 16.7 | 64.8 | 14.2 |
| 4 0 2 | 2.5219 | 35.57 | 2 | 152.9 | 2.2 | 29.3 | 2.9 |
| 13 1 −1 | 2.4775 | 36.23 | 4 | 95.4 | 1.7 | 24.7 | 4.0 |
| 8 2 0 | 2.4240 | 37.06 | 4 | 131.4 | 3.0 | 14.3 | 1.3 |
| 8 0 −2 | 2.4210 | 37.10 | 2 | 28.5 | 0.1 | 31.3 | 3.1 |
| 6 0 2 | 2.4104 | 37.27 | 2 | 69.1 | 0.4 | 25.9 | 2.1 |
| 4 2 −1 | 2.3991 | 37.46 | 4 | 118.9 | 2.4 | 20.4 | 2.5 |
| 13 1 1 | 2.3557 | 38.17 | 4 | 99.8 | 1.6 | 15.8 | 1.5 |
| 5 1 −2 | 2.3342 | 38.54 | 4 | 32.8 | 0.2 | 38.6 | 8.6 |
| 3 1 2 | 2.3287 | 38.63 | 4 | 32.4 | 0.2 | 37.7 | 8.2 |
| 6 2 −1 | 2.3273 | 38.66 | 4 | 12.8 | 0.0 | 18.6 | 2.0 |
| 10 0 −2 | 2.2945 | 39.23 | 2 | 122.7 | 1.2 | 48.7 | 6.7 |
| 8 0 2 | 2.2829 | 39.44 | 2 | 67.6 | 0.3 | 36.9 | 3.8 |
| 10 2 0 | 2.2811 | 39.47 | 4 | 72.0 | 0.8 | 18.4 | 1.9 |
| 6 2 1 | 2.2786 | 39.52 | 4 | 17.7 | 0.0 | 35.0 | 6.8 |
| 7 1 −2 | 2.2614 | 39.83 | 4 | 16.6 | 0.0 | 27.3 | 4.1 |
| 15 1 −1 | 2.2599 | 39.86 | 4 | 84.6 | 1.1 | 28.5 | 4.4 |
| 5 1 2 | 2.2540 | 39.97 | 4 | 34.4 | 0.2 | 22.0 | 2.6 |
| 8 2 −1 | 2.2338 | 40.34 | 4 | 73.0 | 0.8 | 104.2 | 58.1 |
| 8 2 1 | 2.1768 | 41.45 | 4 | 128.4 | 2.2 | 109.6 | 61.3 |
| 9 1 −2 | 2.1696 | 41.59 | 4 | 64.6 | 0.6 | 56.4 | 16.1 |
| 7 1 2 | 2.1609 | 41.77 | 4 | 43.0 | 0.2 | 55.9 | 15.7 |
| 12 0 −2 | 2.1608 | 41.77 | 2 | 273.0 | 5.0 | 108.0 | 29.3 |
| 15 1 1 | 2.1529 | 41.93 | 4 | 114.8 | 1.7 | 23.1 | 2.7 |
| 10 0 2 | 2.1490 | 42.01 | 2 | 210.7 | 2.9 | 97.5 | 23.7 |
| 12 2 0 | 2.1365 | 42.27 | 4 | 119.3 | 1.9 | 36.9 | 6.7 |
| 10 2 −1 | 2.1268 | 42.47 | 4 | 60.2 | 0.5 | 36.2 | 6.4 |
| 17 1 −1 | 2.0691 | 43.71 | 4 | 108.6 | 1.4 | 8.4 | 0.3 |
| 10 2 1 | 2.0656 | 43.79 | 4 | 77.6 | 0.7 | 45.8 | 9.7 |
| 9 1 2 | 2.0569 | 43.99 | 4 | 39.0 | 0.2 | 24.6 | 2.8 |
| 12 0 2 | 2.0159 | 44.93 | 2 | 123.9 | 0.9 | 33.9 | 2.5 |
| 12 2 −1 | 2.0136 | 44.98 | 4 | 156.4 | 2.8 | 71.8 | 22.8 |
| 14 2 0 | 1.9967 | 45.39 | 4 | 214.6 | 5.1 | 75.2 | 24.6 |
| 17 1 1 | 1.9757 | 45.89 | 4 | 99.8 | 1.1 | 18.7 | 1.5 |
| 13 1 −2 | 1.9578 | 46.34 | 4 | 116.8 | 1.4 | 61.3 | 15.8 |
| 12 2 1 | 1.9515 | 46.50 | 4 | 161.7 | 2.7 | 78.5 | 25.7 |
| 11 1 2 | 1.9482 | 46.58 | 4 | 112.7 | 1.3 | 56.4 | 13.2 |
| 2 2 −2 | 1.9138 | 47.47 | 4 | 346.9 | 12.1 | 95.8 | 37.0 |
| 0 2 2 | 1.9131 | 47.49 | 4 | 322.7 | 10.4 | 96.6 | 37.6 |
| 16 0 −2 | 1.8991 | 47.86 | 2 | 413.1 | 8.4 | 124.0 | 30.5 |
| 4 2 −2 | 1.8977 | 47.90 | 4 | 136.9 | 1.8 | 39.5 | 6.2 |
| 2 2 2 | 1.8955 | 47.96 | 4 | 137.5 | 1.9 | 40.9 | 6.6 |
| 14 0 2 | 1.8881 | 48.15 | 2 | 460.4 | 10.3 | 147.1 | 42.6 |
| 6 2 −2 | 1.8658 | 48.77 | 4 | 153.5 | 2.2 | 37.9 | 5.5 |
| 16 2 0 | 1.8650 | 48.79 | 4 | 504.2 | 23.9 | 161.2 | 100.0 |
| 4 2 2 | 1.8623 | 48.86 | 4 | 158.8 | 2.4 | 40.1 | 6.2 |
| 14 2 1 | 1.8390 | 49.53 | 4 | 103.0 | 1.0 | 55.3 | 11.5 |
| 16 2 −1 | 1.7891 | 51.00 | 4 | 50.4 | 0.2 | 29.1 | 3.0 |
| 18 0 −2 | 1.7784 | 51.33 | 2 | 315.4 | 4.2 | 106.7 | 20.1 |
| 16 0 2 | 1.7683 | 51.65 | 2 | 255.1 | 2.7 | 80.6 | 11.4 |
| 17 1 −2 | 1.7437 | 52.43 | 4 | 35.4 | 0.1 | 22.9 | 1.8 |
| 1 3 −1 | 1.7396 | 52.56 | 4 | 166.9 | 2.2 | 54.2 | 10.0 |
| 1 3 1 | 1.7361 | 52.68 | 4 | 121.1 | 1.2 | 37.8 | 4.8 |
| 15 1 2 | 1.7347 | 52.73 | 4 | 42.1 | 0.1 | 21.8 | 1.6 |
| 16 2 1 | 1.7312 | 52.84 | 4 | 86.9 | 0.6 | 38.6 | 5.0 |
| 3 3 1 | 1.7201 | 53.21 | 4 | 137.3 | 1.5 | 39.3 | 5.1 |
| 5 3 −1 | 1.7089 | 53.59 | 4 | 113.1 | 1.0 | 25.6 | 2.2 |
| 9 3 0 | 1.7039 | 53.75 | 4 | 104.6 | 0.8 | 32.4 | 3.4 |
| 12 2 −2 | 1.7019 | 53.82 | 4 | 139.5 | 1.5 | 9.5 | 0.3 |
| 24 0 0 | 1.6857 | 54.38 | 2 | 109.5 | 0.4 | 31.9 | 1.6 |
| 18 2 −1 | 1.6840 | 54.44 | 4 | 65.1 | 0.3 | 24.5 | 1.9 |
| 1 1 3 | 1.6779 | 54.66 | 4 | 183.9 | 2.5 | 51.4 | 8.4 |
| 7 3 −1 | 1.6765 | 54.70 | 4 | 230.9 | 3.9 | 42.6 | 5.8 |
| 5 1 −3 | 1.6716 | 54.88 | 4 | 278.4 | 5.6 | 91.5 | 26.5 |
| 20 0 −2 | 1.6668 | 55.05 | 2 | 193.5 | 1.3 | 71.0 | 8.0 |
| 18 0 2 | 1.6574 | 55.39 | 2 | 151.4 | 0.8 | 47.5 | 3.5 |
| 3 1 3 | 1.6573 | 55.39 | 4 | 195.1 | 2.7 | 56.9 | 10.1 |
| 7 3 1 | 1.6550 | 55.48 | 4 | 337.6 | 8.0 | 60.3 | 11.3 |
| 11 3 0 | 1.6465 | 55.79 | 4 | 181.4 | 2.3 | 67.8 | 14.2 |
| 19 1 −2 | 1.6435 | 55.90 | 4 | 58.3 | 0.2 | 45.8 | 6.4 |
| 9 3 −1 | 1.6352 | 56.21 | 4 | 314.2 | 6.7 | 61.4 | 11.5 |
| 17 1 2 | 1.6350 | 56.22 | 4 | 37.1 | 0.1 | 27.5 | 2.3 |
| 23 1 −1 | 1.6303 | 56.39 | 4 | 301.0 | 6.1 | 59.4 | 10.7 |
| 18 2 1 | 1.6296 | 56.42 | 4 | 112.7 | 0.9 | 55.0 | 9.2 |
| 5 1 3 | 1.6269 | 56.52 | 4 | 213.3 | 3.1 | 55.6 | 9.4 |
| 9 1 −3 | 1.6135 | 57.03 | 4 | 348.4 | 8.0 | 88.3 | 23.3 |
| 9 3 1 | 1.6096 | 57.18 | 4 | 163.7 | 1.8 | 27.3 | 2.2 |
| 7 1 3 | 1.5881 | 58.03 | 4 | 293.8 | 5.5 | 51.4 | 7.7 |
| 20 2 −1 | 1.5857 | 58.13 | 4 | 193.6 | 2.4 | 93.7 | 25.4 |
| 23 1 1 | 1.5679 | 58.85 | 4 | 450.1 | 12.5 | 94.8 | 25.5 |
| 16 2 −2 | 1.5648 | 58.98 | 4 | 280.6 | 4.8 | 15.8 | 0.7 |
| 22 0 −2 | 1.5644 | 59.00 | 2 | 146.7 | 0.7 | 54.2 | 4.2 |
| 14 2 2 | 1.5587 | 59.23 | 4 | 304.6 | 5.6 | 27.2 | 2.1 |
| 20 0 2 | 1.5558 | 59.35 | 2 | 183.6 | 1.0 | 73.7 | 7.6 |
| 21 1 −2 | 1.5496 | 59.62 | 4 | 101.4 | 0.6 | 77.5 | 16.7 |
| 19 1 2 | 1.5417 | 59.95 | 4 | 93.8 | 0.5 | 73.5 | 14.9 |
| 20 2 1 | 1.5352 | 60.23 | 4 | 96.3 | 0.5 | 49.8 | 6.8 |
| 13 1 −3 | 1.5251 | 60.67 | 4 | 176.6 | 1.8 | 6.8 | 0.1 |
| 25 1 −1 | 1.5187 | 60.95 | 4 | 344.6 | 6.7 | 72.5 | 14.2 |
| 5 3 −2 | 1.4978 | 61.90 | 4 | 181.0 | 1.8 | 62.2 | 10.2 |
| 3 3 2 | 1.4964 | 61.96 | 4 | 176.1 | 1.7 | 61.5 | 9.9 |
| 18 2 −2 | 1.4953 | 62.02 | 4 | 210.3 | 2.4 | 20.2 | 1.1 |
| 22 2 −1 | 1.4945 | 62.05 | 4 | 44.0 | 0.1 | 28.1 | 2.1 |
| 11 1 3 | 1.4933 | 62.11 | 4 | 199.0 | 2.2 | 5.9 | 0.1 |
| 2 2 −3 | 1.4918 | 62.18 | 4 | 66.8 | 0.2 | 39.9 | 4.2 |
| 16 2 2 | 1.4892 | 62.30 | 4 | 176.1 | 1.7 | 8.4 | 0.2 |
| 0 2 3 | 1.4892 | 62.30 | 4 | 91.8 | 0.5 | 48.3 | 6.1 |
| 4 2 −3 | 1.4862 | 62.43 | 4 | 56.1 | 0.2 | 38.2 | 3.8 |
| 2 2 3 | 1.4787 | 62.79 | 4 | 178.8 | 1.7 | 97.3 | 24.4 |
| 15 3 −1 | 1.4777 | 62.84 | 4 | 86.6 | 0.4 | 34.4 | 3.0 |
| 6 2 −3 | 1.4729 | 63.06 | 4 | 116.6 | 0.7 | 62.5 | 10.0 |
| 24 0 −2 | 1.4710 | 63.16 | 2 | 61.8 | 0.1 | 50.5 | 3.3 |
| 22 0 2 | 1.4632 | 63.53 | 2 | 119.6 | 0.4 | 80.2 | 8.2 |
| 23 1 −2 | 1.4625 | 63.57 | 4 | 64.1 | 0.2 | 62.5 | 9.9 |
| 4 2 3 | 1.4607 | 63.65 | 4 | 56.6 | 0.2 | 31.7 | 2.5 |
| 21 1 2 | 1.4552 | 63.92 | 4 | 31.3 | 0.1 | 35.0 | 3.1 |
| 22 2 1 | 1.4480 | 64.28 | 4 | 83.0 | 0.3 | 74.6 | 13.9 |
| 15 3 1 | 1.4465 | 64.35 | 4 | 101.5 | 0.5 | 36.6 | 3.3 |
| 13 1 3 | 1.4407 | 64.64 | 4 | 43.0 | 0.1 | 31.1 | 2.4 |
| 24 2 0 | 1.4389 | 64.74 | 4 | 84.6 | 0.4 | 24.0 | 1.4 |
| 17 1 −3 | 1.4210 | 65.65 | 4 | 86.1 | 0.4 | 38.0 | 3.5 |
| 27 1 −1 | 1.4202 | 65.69 | 4 | 108.6 | 0.6 | 34.2 | 2.8 |
| 24 2 −1 | 1.4106 | 66.20 | 4 | 69.4 | 0.2 | 97.8 | 22.9 |
| 19 3 0 | 1.3928 | 67.16 | 4 | 137.4 | 0.9 | 56.8 | 7.6 |
| 13 3 −2 | 1.3827 | 67.71 | 4 | 158.7 | 1.1 | 34.3 | 2.7 |
| 25 1 −2 | 1.3821 | 67.75 | 4 | 3.3 | 0.0 | 32.4 | 2.4 |
| 11 3 2 | 1.3793 | 67.90 | 4 | 161.2 | 1.2 | 38.7 | 3.5 |
| 24 0 2 | 1.3789 | 67.92 | 2 | 98.3 | 0.2 | 47.0 | 2.5 |
| 2 4 0 | 1.3778 | 67.99 | 4 | 156.3 | 1.1 | 65.1 | 9.8 |
| 23 1 2 | 1.3753 | 68.12 | 4 | 36.4 | 0.1 | 51.3 | 6.0 |
| 4 4 0 | 1.3683 | 68.52 | 4 | 117.4 | 0.6 | 43.8 | 4.4 |
| 24 2 1 | 1.3678 | 68.55 | 4 | 38.9 | 0.1 | 65.5 | 9.8 |
| 30 0 0 | 1.3486 | 69.67 | 2 | 257.8 | 1.4 | 119.2 | 15.8 |

### Limits

Texture, absorption, anomalous scattering and diffuse scattering are left out. The neutron pattern is the nuclei's alone, with no magnetic lines. Neutrons are strongly absorbed by natural Eu, and that absorption is left out. No separate long-range electric term is added to the phonons, so the splitting of longitudinal from transverse optical modes is missing at Γ and rough near it.

DFT did not finish relaxing S5, so its peaks' angles, and their shifts in the learned potential's cell, are for a cell that isn't at DFT's minimum.

## Local structure and the atoms' vibrations of polymorph S5

The phonons here are calculated in the learned interatomic potential that was used for the structure search.

Total scattering and X-ray absorption fine structure see distances between atoms, blurred by vibration. Neighbours tend to move together, so the blur is less than their separate motions would give. For two atoms joined by the unit vector d, the mean square relative displacement is σ² = d·U₁·d + d·U₂·d − 2⟨(d·u₁)(d·u₂)⟩, where U is an atom's own mean square displacement and the last term is summed over all the phonons with their phases.

### Polymorph S5

The phonons are the learned potential's, from a supercell of 576 atoms and a mesh of 12×10×2 wave vectors. Distances are those of its static structure, with no thermal expansion.

#### Near contacts

Each row is a set of contacts that symmetry makes equal, in the first shell of its two elements. Two elements are listed if their shortest distance is within 1.25 times the larger of their nearest-neighbour distances. A shell ends at the widest gap in their distances that begins within 1.35 times the shortest. σ² is in Å². The last column is the share of the two atoms' separate motion at 300 K that their moving together removes.

| Pair | Length (Å) | In the primitive cell | σ² at 20 K | σ² at 100 K | σ² at 200 K | σ² at 300 K | σ² at 450 K | σ² at 600 K | Correlation |
| --- | --- | --- | --- | --- | --- | --- | --- | --- | --- |
| Cr–O | 1.963 | 2 | 0.0026 | 0.0027 | 0.0029 | 0.0034 | 0.0043 | 0.0054 | 50% |
| Cr–O | 1.971 | 2 | 0.0025 | 0.0025 | 0.0028 | 0.0033 | 0.0042 | 0.0053 | 51% |
| Cr–O | 1.980 | 2 | 0.0028 | 0.0029 | 0.0032 | 0.0037 | 0.0048 | 0.0060 | 48% |
| Cr–O | 1.999 | 2 | 0.0033 | 0.0033 | 0.0037 | 0.0044 | 0.0057 | 0.0072 | 50% |
| Cr–O | 2.007 | 2 | 0.0031 | 0.0031 | 0.0035 | 0.0042 | 0.0054 | 0.0068 | 49% |
| Cr–O | 2.012 | 2 | 0.0029 | 0.0030 | 0.0033 | 0.0040 | 0.0052 | 0.0065 | 48% |
| Nb–O | 1.834 | 2 | 0.0018 | 0.0018 | 0.0018 | 0.0020 | 0.0023 | 0.0028 | 75% |
| Nb–O | 1.845 | 2 | 0.0018 | 0.0018 | 0.0019 | 0.0020 | 0.0024 | 0.0028 | 74% |
| Nb–O | 1.846 | 2 | 0.0018 | 0.0018 | 0.0019 | 0.0020 | 0.0024 | 0.0028 | 74% |
| Nb–O | 1.848 | 2 | 0.0018 | 0.0018 | 0.0019 | 0.0020 | 0.0024 | 0.0028 | 74% |
| Nb–O | 1.848 | 2 | 0.0018 | 0.0018 | 0.0019 | 0.0020 | 0.0024 | 0.0029 | 74% |
| Nb–O | 1.850 | 2 | 0.0018 | 0.0019 | 0.0019 | 0.0021 | 0.0025 | 0.0030 | 74% |
| Nb–O | 1.881 | 2 | 0.0018 | 0.0018 | 0.0019 | 0.0021 | 0.0025 | 0.0029 | 67% |
| Nb–O | 1.897 | 2 | 0.0019 | 0.0019 | 0.0020 | 0.0022 | 0.0027 | 0.0032 | 66% |
| Nb–O | 1.971 | 2 | 0.0023 | 0.0024 | 0.0026 | 0.0031 | 0.0039 | 0.0048 | 60% |
| Nb–O | 1.972 | 2 | 0.0023 | 0.0024 | 0.0026 | 0.0031 | 0.0039 | 0.0048 | 61% |
| Nb–O | 1.973 | 2 | 0.0022 | 0.0023 | 0.0025 | 0.0029 | 0.0036 | 0.0045 | 60% |
| Nb–O | 1.975 | 2 | 0.0022 | 0.0023 | 0.0025 | 0.0029 | 0.0036 | 0.0045 | 60% |
| Nb–O | 1.976 | 2 | 0.0022 | 0.0023 | 0.0025 | 0.0029 | 0.0036 | 0.0045 | 60% |
| Nb–O | 1.979 | 2 | 0.0022 | 0.0023 | 0.0025 | 0.0029 | 0.0037 | 0.0045 | 60% |
| Nb–O | 2.014 | 2 | 0.0024 | 0.0025 | 0.0028 | 0.0033 | 0.0042 | 0.0052 | 54% |
| Nb–O | 2.017 | 2 | 0.0025 | 0.0026 | 0.0030 | 0.0035 | 0.0046 | 0.0058 | 51% |
| Nb–O | 2.106 | 2 | 0.0029 | 0.0030 | 0.0035 | 0.0042 | 0.0056 | 0.0071 | 43% |
| Nb–O | 2.149 | 2 | 0.0031 | 0.0032 | 0.0038 | 0.0048 | 0.0064 | 0.0082 | 36% |
| Nb–O | 2.162 | 2 | 0.0029 | 0.0032 | 0.0040 | 0.0050 | 0.0068 | 0.0087 | 33% |
| Nb–O | 2.190 | 2 | 0.0032 | 0.0034 | 0.0042 | 0.0054 | 0.0073 | 0.0094 | 34% |
| Nb–O | 2.254 | 2 | 0.0037 | 0.0040 | 0.0051 | 0.0066 | 0.0091 | 0.0118 | 26% |
| Nb–O | 2.254 | 2 | 0.0036 | 0.0039 | 0.0050 | 0.0065 | 0.0090 | 0.0117 | 26% |
| Nb–O | 2.256 | 2 | 0.0037 | 0.0040 | 0.0051 | 0.0066 | 0.0091 | 0.0118 | 26% |
| Nb–O | 2.258 | 2 | 0.0037 | 0.0040 | 0.0051 | 0.0066 | 0.0091 | 0.0118 | 26% |
| Eu–O | 2.314 | 2 | 0.0028 | 0.0030 | 0.0037 | 0.0046 | 0.0062 | 0.0079 | 42% |
| Eu–O | 2.321 | 2 | 0.0028 | 0.0030 | 0.0037 | 0.0046 | 0.0063 | 0.0080 | 42% |
| Eu–O | 2.322 | 2 | 0.0029 | 0.0030 | 0.0037 | 0.0046 | 0.0063 | 0.0080 | 42% |
| Eu–O | 2.325 | 2 | 0.0029 | 0.0030 | 0.0037 | 0.0047 | 0.0063 | 0.0081 | 41% |
| Eu–O | 2.325 | 2 | 0.0027 | 0.0029 | 0.0036 | 0.0045 | 0.0060 | 0.0077 | 41% |
| Eu–O | 2.336 | 2 | 0.0028 | 0.0030 | 0.0036 | 0.0045 | 0.0061 | 0.0078 | 40% |
| Eu–O | 2.344 | 2 | 0.0032 | 0.0034 | 0.0041 | 0.0052 | 0.0071 | 0.0091 | 45% |
| Eu–O | 2.348 | 2 | 0.0032 | 0.0034 | 0.0042 | 0.0053 | 0.0073 | 0.0094 | 45% |
| Eu–O | 2.349 | 2 | 0.0032 | 0.0034 | 0.0042 | 0.0053 | 0.0072 | 0.0093 | 45% |
| Eu–O | 2.351 | 2 | 0.0032 | 0.0034 | 0.0042 | 0.0054 | 0.0073 | 0.0094 | 44% |
| Eu–O | 2.353 | 2 | 0.0034 | 0.0035 | 0.0044 | 0.0056 | 0.0077 | 0.0099 | 45% |
| Eu–O | 2.376 | 2 | 0.0035 | 0.0037 | 0.0046 | 0.0059 | 0.0081 | 0.0104 | 42% |
| Eu–O | 2.425 | 2 | 0.0030 | 0.0034 | 0.0046 | 0.0060 | 0.0084 | 0.0109 | 33% |
| Eu–O | 2.431 | 2 | 0.0031 | 0.0035 | 0.0048 | 0.0063 | 0.0088 | 0.0114 | 32% |
| Eu–O | 2.439 | 2 | 0.0033 | 0.0037 | 0.0050 | 0.0066 | 0.0092 | 0.0119 | 30% |
| Eu–O | 2.444 | 2 | 0.0038 | 0.0042 | 0.0054 | 0.0072 | 0.0100 | 0.0130 | 27% |
| Eu–O | 2.445 | 2 | 0.0033 | 0.0038 | 0.0050 | 0.0067 | 0.0093 | 0.0121 | 29% |
| Eu–O | 2.447 | 2 | 0.0038 | 0.0041 | 0.0054 | 0.0070 | 0.0098 | 0.0127 | 27% |
| Eu–O | 2.450 | 2 | 0.0034 | 0.0038 | 0.0052 | 0.0069 | 0.0097 | 0.0126 | 28% |
| Eu–O | 2.454 | 2 | 0.0034 | 0.0039 | 0.0053 | 0.0071 | 0.0099 | 0.0129 | 27% |
| Eu–O | 2.456 | 2 | 0.0039 | 0.0043 | 0.0056 | 0.0074 | 0.0104 | 0.0135 | 25% |
| Eu–O | 2.461 | 2 | 0.0039 | 0.0043 | 0.0057 | 0.0075 | 0.0106 | 0.0137 | 25% |
| Eu–O | 2.467 | 2 | 0.0040 | 0.0044 | 0.0058 | 0.0076 | 0.0107 | 0.0140 | 25% |
| Eu–O | 2.485 | 2 | 0.0041 | 0.0045 | 0.0060 | 0.0080 | 0.0113 | 0.0147 | 23% |

Where a shell is narrow, a measurement sees its thermal σ² and the static variance of its lengths added together. By kind, and split at any gap of over 0.2 Å, these are:

| Pair | Contacts in the primitive cell | Mean length (Å) | Static variance (Å²) | Thermal σ² at 20 K (Å²) | At 300 K | Range of lengths (Å) | Range of σ² at 300 K |
| --- | --- | --- | --- | --- | --- | --- | --- |
| Cr–O | 12 | 1.989 | 0.0003 | 0.0029 | 0.0038 | 1.963 to 2.012 | 0.0033 to 0.0044 |
| Nb–O | 48 | 2.015 | 0.0219 | 0.0025 | 0.0036 | 1.834 to 2.258 | 0.0020 to 0.0066 |
| Eu–O | 48 | 2.395 | 0.0034 | 0.0033 | 0.0060 | 2.314 to 2.485 | 0.0045 to 0.0080 |

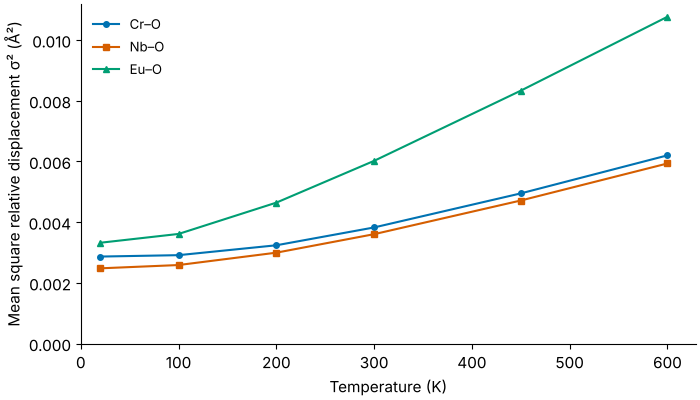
The mean σ² of each kind of near contact in S5. A stiff bond has a small value that rises slowly.

#### Pair distribution

Every pair within 13.5 Å adds a Gaussian of variance σ² at its distance. With ρᵢⱼ(r) the pairs of two elements per Å and per atom, each counted from both of its atoms, ρ the atoms per Å³ and w an element's weight, G(r) = Σ wᵢ·wⱼ·ρᵢⱼ(r)/(⟨w⟩²·r) − 4πr·ρ. Here ρ = 1/12.189. For X-rays w is taken as the atomic number, and for neutrons it is the natural element's scattering length in pymatgen's table. At 300 K, in 1/Å²:

| r (Å) | X-rays | neutrons |
| --- | --- | --- |
| 1.20 | −1.24 | −1.24 |
| 1.30 | −1.34 | −1.34 |
| 1.40 | −1.44 | −1.44 |
| 1.50 | −1.55 | −1.55 |
| 1.60 | −1.65 | −1.65 |
| 1.70 | −1.74 | −1.74 |
| 1.80 | −0.64 | −0.05 |
| 1.90 | 0.31 | 1.36 |
| 2.00 | 0.35 | 1.40 |
| 2.10 | −1.19 | −0.74 |
| 2.20 | −0.87 | −0.43 |
| 2.30 | 1.06 | 1.33 |
| 2.40 | 1.38 | 1.83 |
| 2.50 | −0.42 | 0.34 |
| 2.60 | −2.03 | −0.95 |
| 2.70 | −2.25 | 0.38 |
| 2.80 | −2.19 | 1.38 |
| 2.90 | −2.02 | 1.06 |
| 3.00 | −2.17 | −0.12 |
| 3.10 | −2.41 | −1.08 |
| 3.20 | −2.49 | −1.39 |
| 3.30 | −1.07 | −1.18 |
| 3.40 | 1.57 | −0.73 |
| 3.50 | 5.65 | −0.06 |
| 3.60 | 2.58 | −0.98 |
| 3.70 | 0.34 | −1.49 |
| 3.80 | 5.08 | −0.31 |
| 3.90 | 6.41 | 1.11 |
| 4.00 | 5.44 | 2.22 |
| 4.10 | 2.32 | 2.05 |
| 4.20 | −0.37 | 0.47 |
| 4.30 | −1.50 | −0.63 |
| 4.40 | −1.03 | 0.07 |
| 4.50 | −1.43 | 0.41 |
| 4.60 | −1.72 | 0.82 |
| 4.70 | −1.82 | 0.55 |
| 4.80 | −1.84 | −0.31 |
| 4.90 | −1.92 | −0.28 |
| 5.00 | −2.37 | −0.68 |
| 5.10 | −1.40 | −0.82 |
| 5.20 | 1.03 | 0.24 |
| 5.30 | 1.73 | 1.25 |
| 5.40 | −0.64 | 0.81 |
| 5.50 | −0.40 | 0.48 |
| 5.60 | −2.46 | −1.43 |
| 5.70 | −3.40 | −2.49 |
| 5.80 | −2.69 | −1.63 |
| 5.90 | −1.93 | −0.53 |
| 6.00 | −0.94 | −0.33 |
| 6.10 | 0.17 | −0.58 |
| 6.20 | 1.90 | −0.26 |
| 6.30 | 2.38 | 0.08 |
| 6.40 | 3.40 | 0.97 |
| 6.50 | 2.65 | 1.47 |
| 6.60 | 3.01 | 1.36 |
| 6.70 | 2.81 | 1.01 |
| 6.80 | 1.42 | 0.96 |
| 6.90 | 0.98 | 0.80 |
| 7.00 | 0.86 | 0.24 |
| 7.10 | −1.20 | −0.76 |
| 7.20 | −2.77 | −1.36 |
| 7.30 | −2.18 | −1.02 |
| 7.40 | −1.74 | −0.77 |
| 7.50 | −0.01 | 0.10 |
| 7.60 | 2.90 | 1.47 |
| 7.70 | 1.10 | 1.18 |
| 7.80 | −1.59 | 0.33 |
| 7.90 | −1.87 | 0.00 |
| 8.00 | −0.24 | −0.02 |

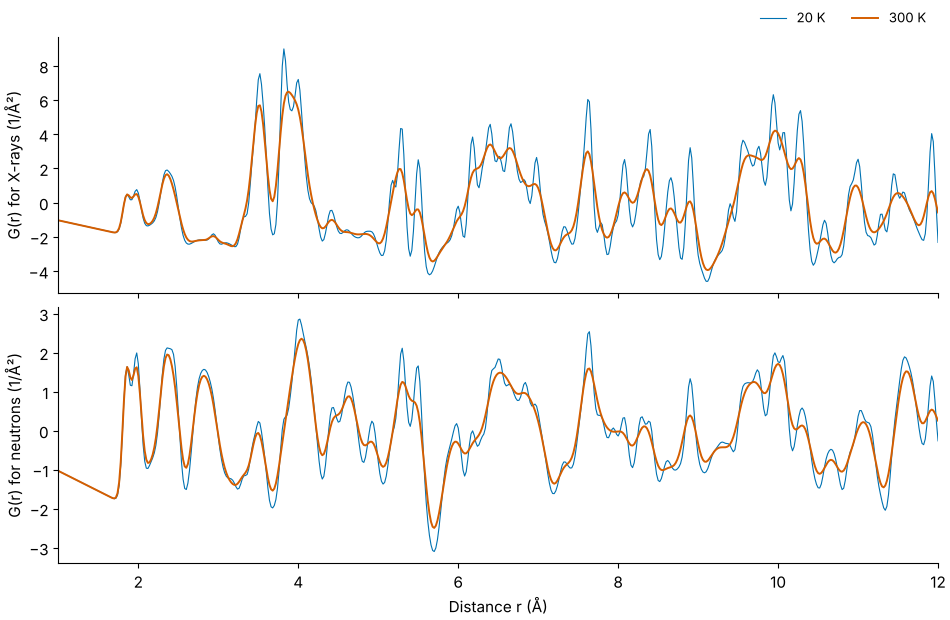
The reduced pair distribution function of S5 at 20 and 300 K, weighted for X-rays and for neutrons. The peaks' widths come from harmonic vibration alone, with no instrument's blur.

#### Kinetic energies and isotopes

An atom's kinetic energy K is half of its share of every mode's energy, and its mean force constant is its mass times its mean square angular frequency. K exceeds the classical 3kT/2 by an amount that, when hot, goes as the force constant over the mass, so among one element's sites the stiffest draws the heavy isotopes most. Modes too soft to count elsewhere are given their classical energy here. For a nominal isotope one unit heavier than the element's mean mass m, whether or not it has one, ln β = (K/kT − 3/2)/(m + 1), to first order in the mass. For the first site below at 300 K that is (54.147/25.852 − 1.5)/(16.00 + 1) = 34.97×10⁻³. Between two phases at equilibrium the difference of their 1000 ln β is the vibrational part of the fractionation, per thousand. In the heaviest elements the nucleus's size matters more.

| Element | Atoms | Nearest neighbour (Å) | K at 20 K (meV) | K at 300 K | K at 600 K | Force constant (N/m) | 1000 ln β at 300 K | At 600 K |
| --- | --- | --- | --- | --- | --- | --- | --- | --- |
| O | 2 | 1.846 | 40.716 | 54.147 | 86.033 | 224 | 34.97 | 9.65 |
| O | 2 | 1.848 | 40.740 | 54.139 | 86.022 | 223 | 34.95 | 9.63 |
| O | 2 | 1.979 | 41.796 | 53.977 | 85.787 | 215 | 34.59 | 9.36 |
| O | 2 | 1.973 | 41.593 | 53.892 | 85.744 | 214 | 34.39 | 9.32 |
| O | 2 | 1.975 | 41.635 | 53.906 | 85.750 | 214 | 34.42 | 9.32 |
| O | 2 | 1.976 | 41.691 | 53.929 | 85.762 | 215 | 34.48 | 9.34 |
| O | 2 | 1.845 | 40.758 | 54.183 | 86.054 | 224 | 35.05 | 9.67 |
| O | 2 | 1.848 | 40.626 | 54.057 | 85.974 | 222 | 34.77 | 9.58 |
| O | 2 | 1.850 | 40.458 | 53.941 | 85.904 | 220 | 34.50 | 9.50 |
| O | 2 | 1.972 | 42.458 | 54.771 | 86.271 | 228 | 36.39 | 9.92 |
| O | 2 | 2.017 | 42.781 | 54.394 | 85.996 | 221 | 35.54 | 9.60 |
| O | 2 | 1.963 | 41.733 | 54.230 | 85.966 | 220 | 35.16 | 9.57 |
| O | 2 | 1.881 | 44.341 | 56.464 | 87.401 | 261 | 40.24 | 11.20 |
| O | 2 | 2.014 | 43.067 | 54.721 | 86.198 | 226 | 36.28 | 9.83 |
| O | 2 | 1.897 | 42.567 | 55.026 | 86.494 | 235 | 36.97 | 10.17 |
| O | 2 | 1.834 | 41.024 | 54.364 | 86.179 | 228 | 35.47 | 9.81 |
| Cr | 2 | 1.963 | 28.707 | 46.456 | 81.574 | 337 | 5.60 | 1.47 |
| Nb | 2 | 1.845 | 24.912 | 45.721 | 81.293 | 567 | 2.86 | 0.77 |
| Nb | 2 | 1.846 | 24.918 | 45.720 | 81.293 | 567 | 2.86 | 0.77 |
| Nb | 2 | 1.834 | 23.994 | 45.145 | 80.962 | 515 | 2.62 | 0.70 |
| Nb | 2 | 1.850 | 24.598 | 45.476 | 81.142 | 543 | 2.76 | 0.74 |
| Eu | 2 | 2.322 | 13.422 | 40.614 | 78.493 | 227 | 0.46 | 0.12 |
| Eu | 2 | 2.314 | 13.349 | 40.606 | 78.489 | 227 | 0.46 | 0.12 |
| Eu | 2 | 2.321 | 13.369 | 40.605 | 78.489 | 226 | 0.46 | 0.12 |

### Limits

The motion is harmonic, so the peaks are symmetric. These values have no error bar of their own. The potential has no spins, so magnetic order, its heat capacity and its coupling to the lattice are left out. No separate long-range electric term is added to the phonons, so the splitting of longitudinal from transverse optical modes is missing at Γ and rough near it. Neutrons are strongly absorbed by natural Eu, and that absorption is left out.
